# Simulated properties of Th4Sc2Pd2O13, polymorph S3

The nominal charges in Th4Sc2Pd2O13 are Th +4, Sc +3, Pd +2 and O -2. A structure search gave the polymorphs and their orderings their names. PET-MAD and PET-OMat are open learned potentials, and are named wherever they're used. Our DFT code, like VASP, is a plane-wave DFT code. These logs supplement a report on the compound, whose other calculations supply the inputs that aren't derived here.

S3, an ordered state, as relaxed in r²SCAN+rVV10 with no U, in fractional coordinates:
P1; a 3.952, b 10.992, c 13.446, α 91.2, β 97.2, γ 90.2
Th 0.541 0.637 0.655
Th 0.985 0.383 0.503
Th 0.548 0.138 0.661
Th 0.986 0.883 0.504
Th 0.868 0.877 0.206
Th 0.424 0.130 0.362
Th 0.419 0.628 0.353
Th 0.847 0.375 0.203
Sc 0.340 0.107 0.103
Sc 0.296 0.608 0.081
Sc 0.697 0.425 0.944
Sc 0.760 0.133 0.931
Pd 0.875 0.888 0.738
Pd 0.424 0.895 0.901
Pd 0.891 0.390 0.740
Pd 0.976 0.646 0.886
O 0.920 0.254 0.357
O 0.927 0.002 0.356
O 0.059 0.256 0.655
O 0.262 0.075 0.951
O 0.921 0.756 0.351
O 0.246 0.763 0.985
O 0.486 0.010 0.508
O 0.049 0.015 0.651
O 0.482 0.510 0.504
O 0.486 0.258 0.508
O 0.630 0.016 0.810
O 0.483 0.758 0.503
O 0.376 0.989 0.219
O 0.052 0.757 0.651
O 0.667 0.524 0.807
O 0.357 0.743 0.198
O 0.916 0.504 0.355
O 0.705 0.272 0.832
O 0.351 0.242 0.208
O 0.212 0.492 0.951
O 0.785 0.542 0.081
O 0.827 0.040 0.091
O 0.652 0.768 0.819
O 0.349 0.492 0.210
O 0.738 0.279 0.039
O 0.049 0.514 0.648
Th has 7 or 8 O at 2.33–2.71 Å; Sc has 5 or 6 O at 2.02–2.38 Å; Pd has 4 O at 1.98–2.20 Å.
By those neighbours, the Th polyhedra share edges with one another and form sheets; the Sc polyhedra share corners and edges with one another and form chains; the Pd polyhedra share corners and edges with one another and form chains. All the bonds between cations and anions together form a three-dimensional network.

A calculation below may use another cell or other axes, or relax the structure again.

## Magnetism of Th4Sc2Pd2O13, polymorph S3

These runs look for the magnetic ground state. They fix a Hubbard U, try several fillings of the open shells, and go on to compare spin orders where there are any to compare.

Starting structure, polymorph S3, as r²SCAN+rVV10 relaxed it
atoms  volume (Å³ an atom)
42     13.791

Our DFT code, linear response in r²SCAN+U, polymorph S3, in a first state, with U in = Pd 4.0 eV, cell repeated 2×1×1
Crystal: 84 atoms, lattice volume = 1158.441 Å³
Pd (atom 30 and its equivalents): n₀ = 8.7669, χ₀ = -0.1522 eV⁻¹, χ = -0.0919 eV⁻¹, U = 4.314 eV
Pd (atom 31 and its equivalents): n₀ = 8.7602, χ₀ = -0.1649 eV⁻¹, χ = -0.0989 eV⁻¹, U = 4.046 eV
Pd (atom 32 and its equivalents): n₀ = 8.7581, χ₀ = -0.1514 eV⁻¹, χ = -0.0910 eV⁻¹, U = 4.386 eV
Pd (atom 33 and its equivalents): n₀ = 8.7729, χ₀ = -0.1686 eV⁻¹, χ = -0.0978 eV⁻¹, U = 4.280 eV

U by element, polymorph S3. The U used comes from the state before the last search, as the mean over that element's sites, and the last column is how far it moves when recalculated in that search's lowest state
element  U used (eV)  from             change (eV)
Pd       4.26         linear response  no usable value

Occupation-matrix control in r²SCAN+U, polymorph S3, Pd with 8 electrons: 12 of 12 starts converged (the shell has 10 high-spin fillings), and the lowest 10 are listed
start                               above lowest (eV an ion)  gap (eV)  moments (μB)
↑ z2 xz yz x2-y2 xy, ↓ z2 xz xy     0.0000                    2.23      Pd |m| 0.00 to 0.00
↑ z2 xz yz x2-y2 xy, ↓ yz x2-y2 xy  0.0000                    2.23      Pd |m| 0.00 to 0.00
↑ z2 xz yz x2-y2 xy, ↓ z2 x2-y2 xy  0.0000                    2.23      Pd |m| 0.00 to 0.00
↑ z2 xz yz xy, ↓ z2 xz yz xy        0.0000                    2.23      Pd |m| 0.00 to 0.00
↑ xz yz x2-y2 xy, ↓ xz yz x2-y2 xy  0.0000                    2.23      Pd |m| 0.00 to 0.00
↑ z2 xz yz x2-y2 xy, ↓ xz yz xy     0.3193                    0.44      O |m| 0.00 to 0.11 Pd |m| 0.00 to 1.20
↑ z2 xz yz x2-y2 xy, ↓ xz x2-y2 xy  0.3193                    0.44      O |m| 0.00 to 0.11 Pd |m| 0.00 to 1.20
↑ z2 xz yz x2-y2 xy, ↓ z2 xz x2-y2  0.3193                    0.44      O |m| 0.00 to 0.11 Pd |m| 0.00 to 1.20
↑ z2 xz yz x2-y2 xy, ↓ z2 xz yz     0.3206                    0.40      O |m| 0.00 to 0.18 Pd |m| 0.00 to 1.17
↑ z2 xz yz x2-y2 xy, ↓ xz yz x2-y2  0.3206                    0.40      O |m| 0.00 to 0.18 Pd |m| 0.00 to 1.17

Our DFT code, U-ramping in r²SCAN+U, polymorph S3 (some columns)
ramp step   1: up U = 0.0000 eV  F+E_penalty+E_count = -157316.81293005 eV  (n_scf = 21, accepted)
ramp step   2: up U = 0.2500 eV  F+E_penalty+E_count = -157316.44754144 eV  (n_scf = 10, accepted)
ramp step   3: up U = 0.5000 eV  F+E_penalty+E_count = -157316.08520941 eV  (n_scf = 10, accepted)
ramp step   4: up U = 1.0000 eV  F+E_penalty+E_count = -157315.36931144 eV  (n_scf = 11, accepted)
ramp step   5: up U = 1.5000 eV  F+E_penalty+E_count = -157314.66447035 eV  (n_scf = 11, accepted)
ramp step   6: up U = 2.2500 eV  F+E_penalty+E_count = -157313.62641733 eV  (n_scf = 11, accepted)
ramp step   7: up U = 3.0000 eV  F+E_penalty+E_count = -157312.60953367 eV  (n_scf = 11, accepted)
ramp step   8: up U = 3.7500 eV  F+E_penalty+E_count = -157311.61193181 eV  (n_scf = 11, accepted)
ramp step   9: up U = 4.2600 eV  F+E_penalty+E_count = -157310.94371753 eV  (n_scf = 10, accepted)

The routes to the ground state at that U, polymorph S3. Each is named for its start, which the run is free to leave. The fillings tried have the nominal charge's count of electrons, or one within an electron of it. Where none of them beat the state that the search began with, an element's lowest filling is that state's
route                          E (eV)         gap (eV)  moments (μB)
lowest of all                  -157310.94372  2.225     Pd +0.00,+0.00,-0.00,-0.00
each element's lowest filling  -157310.94371  2.226     Pd +0.00,+0.00,+0.00,+0.00
Our code's search              -157310.94372  2.225     Pd +0.00,+0.00,+0.00,+0.00
U-ramping                      -157310.94372  2.225     Pd +0.00,+0.00,-0.00,-0.00

### Limits

An order is the lowest only among the collinear ones that were tried, and on the one state of the open shells that they started from. Any temperature is for classical spins with fitted couplings. For an open f shell that isn't half filled, those leave out the shell's large anisotropy, and the temperature is no prediction.

## Charges and bonding of Th4Sc2Pd2O13 in polymorph S3

It is one ordered structure, in space group P1.

Bader's analysis divides space at the surfaces across which the electron density has no gradient, so that each nucleus has a basin. The basins were found in the density of all electrons, rebuilt from the projector-augmented waves, with the weights of Yu and Trinkle in critic2. The smooth valence density was then added up in them, since a grid can't resolve the cusps at the nuclei.

The cell has 42 atoms, and these vectors in Å, which fix the axes x, y and z and all fractional coordinates: a₁ = (3.9515, -0.0040, -0.0066); a₂ = (-0.0317, 10.9917, -0.0146); a₃ = (-1.6706, -0.2733, 13.3389). The density is that of r²SCAN+rVV10 in VASP at 600 eV, on a 4×2×2 mesh of k-points, and is tabulated on a grid of 60×160×200 points.

```
       N       E                     dE             d eps       ncg     rms          rms(c)
DAV:   1    -0.103152969896E+04   -0.10315E+04   -0.69298E+01  9120   0.665E+01    0.479E+01
DAV:   2    -0.108079548212E+04   -0.49266E+02   -0.53780E+02  8852   0.122E+02    0.421E+01
DAV:   3    -0.104693410126E+04    0.33861E+02   -0.18847E+02  9512   0.927E+01    0.389E+01
DAV:   4    -0.103417020870E+04    0.12764E+02   -0.25583E+01 10128   0.327E+01    0.301E+01
DAV:   5    -0.102704609044E+04    0.71241E+01   -0.85240E+00 10216   0.170E+01    0.242E+01
DAV:   6    -0.101870321432E+04    0.83429E+01   -0.10908E+01  9712   0.225E+01    0.965E+00
DAV:   7    -0.101808133187E+04    0.62188E+00   -0.40478E+00  9624   0.106E+01    0.793E+00
DAV:   8    -0.101789386973E+04    0.18746E+00   -0.93969E-01 10224   0.477E+00    0.700E+00
DAV:   9    -0.101768644339E+04    0.20743E+00   -0.24054E-01 10568   0.251E+00    0.613E+00
DAV:  10    -0.101699786507E+04    0.68858E+00   -0.55297E-01  9592   0.419E+00    0.385E+00
DAV:  11    -0.101659528292E+04    0.40258E+00   -0.10832E+00  9800   0.439E+00    0.311E+00
DAV:  12    -0.101662849632E+04   -0.33213E-01   -0.22779E-01 10282   0.213E+00    0.348E+00
DAV:  13    -0.101660329267E+04    0.25204E-01   -0.41282E-02 10616   0.123E+00    0.337E+00
DAV:  14    -0.101655805976E+04    0.45233E-01   -0.35241E-02  9698   0.153E+00    0.294E+00
DAV:  15    -0.101643460130E+04    0.12346E+00   -0.23864E-01  9184   0.552E+00    0.241E+00
DAV:  16    -0.101644756820E+04   -0.12967E-01   -0.21574E-01  9106   0.171E+00    0.245E+00
DAV:  17    -0.101644850468E+04   -0.93647E-03   -0.21470E-02 10312   0.765E-01    0.249E+00
DAV:  18    -0.101644627801E+04    0.22267E-02   -0.62449E-03 10278   0.498E-01    0.223E+00
DAV:  19    -0.101644213750E+04    0.41405E-02   -0.13221E-02  9792   0.879E-01    0.133E+00
DAV:  20    -0.101643991199E+04    0.22255E-02   -0.54743E-03  9516   0.436E-01    0.972E-01
DAV:  21    -0.101643847023E+04    0.14418E-02   -0.14016E-02  9536   0.677E-01    0.570E-01
DAV:  22    -0.101643865145E+04   -0.18122E-03   -0.36895E-03  9888   0.268E-01    0.525E-01
DAV:  23    -0.101643833144E+04    0.32002E-03   -0.37198E-04  9704   0.115E-01    0.495E-01
DAV:  24    -0.101643818942E+04    0.14201E-03   -0.20192E-04  8730   0.652E-02    0.472E-01
DAV:  25    -0.101643755921E+04    0.63021E-03   -0.74204E-04  9080   0.224E-01    0.327E-01
DAV:  26    -0.101643714311E+04    0.41610E-03   -0.43409E-03  9292   0.375E-01    0.268E-01
DAV:  27    -0.101643732316E+04   -0.18005E-03   -0.19527E-03  9568   0.201E-01    0.221E-01
DAV:  28    -0.101643734315E+04   -0.19999E-04   -0.19893E-04  8576   0.759E-02    0.225E-01
DAV:  29    -0.101643735257E+04   -0.94134E-05   -0.36111E-05  5256   0.409E-02
   1 F= -.10164374E+04 E0= -.10164374E+04  d E =-.552843E-11
```

This is critic2's table, with the atoms in order of atomic number. Volumes are in bohr³, each of 0.14818 Å³. The last column has the valence electrons in each basin, and the columns cp, ncp and mult, which label the sites, aren't used. Nor are Pop and Lap, the sums of the whole density and its Laplacian, which the cusps spoil.

```
* Integrated atomic properties
# Integrable properties 1 to 4
# Id   cp   ncp   Name  Z   mult     Volume            Pop             Lap          electrons
  1    1    1      O    8   --   8.88982738E+01  9.35919347E+00  1.46897692E-01  7.38233571E+00
  2    2    2      O    8   --   8.62900899E+01  9.33581754E+00 -1.35937075E-01  7.37057570E+00
  3    3    3      O    8   --   8.27602040E+01  9.27526132E+00  2.49342273E-01  7.25628083E+00
  4    4    4      O    8   --   9.50133105E+01  9.29080332E+00  6.42174992E-02  7.28239645E+00
  5    5    5      O    8   --   8.88872994E+01  9.44408034E+00  2.58214306E-01  7.38012036E+00
  6    6    6      O    8   --   1.04603416E+02  9.15649005E+00  9.80420621E-02  7.07487304E+00
  7    7    7      O    8   --   8.68288957E+01  9.33545306E+00 -1.69517803E-01  7.37630493E+00
  8    8    8      O    8   --   8.02758559E+01  9.25952444E+00  9.61067074E-02  7.24122866E+00
  9    9    9      O    8   --   8.71342867E+01  9.36252977E+00 -4.03329824E-01  7.37773038E+00
  10   10   10     O    8   --   8.69745194E+01  9.35444725E+00  3.56655621E-01  7.37946057E+00
  11   11   11     O    8   --   7.80108710E+01  9.11419701E+00 -1.58065354E-01  7.12224897E+00
  12   12   12     O    8   --   8.82081828E+01  9.37156467E+00  3.26388715E-01  7.38182666E+00
  13   13   13     O    8   --   8.21256168E+01  9.34063929E+00 -5.45436435E-02  7.35592886E+00
  14   14   14     O    8   --   7.95698060E+01  9.29056030E+00  8.26919041E-01  7.25577156E+00
  15   15   15     O    8   --   7.36774770E+01  9.09712247E+00  5.17134403E-02  7.08088732E+00
  16   16   16     O    8   --   9.55038629E+01  9.36965102E+00 -6.66146121E-02  7.39807900E+00
  17   17   17     O    8   --   8.76933816E+01  9.42071308E+00 -1.60754556E-01  7.37837183E+00
  18   18   18     O    8   --   1.04915361E+02  9.20029642E+00  1.60987356E-02  7.25440053E+00
  19   19   19     O    8   --   9.12405885E+01  9.36275171E+00  9.00631183E-02  7.38345450E+00
  20   20   20     O    8   --   9.09644007E+01  9.25002521E+00 -2.12200845E-01  7.25998920E+00
  21   21   21     O    8   --   9.48755750E+01  9.38810294E+00 -7.53009464E-02  7.38326979E+00
  22   22   22     O    8   --   9.68443473E+01  9.33961414E+00  1.67692900E-01  7.37467370E+00
  23   23   23     O    8   --   7.09380747E+01  9.02279726E+00 -4.45387441E-03  6.94460057E+00
  24   24   24     O    8   --   8.51986476E+01  9.39574029E+00 -6.61161492E-02  7.37273306E+00
  25   25   25     O    8   --   1.09323422E+02  9.37127534E+00  1.79098262E-04  7.40062146E+00
  26   26   26     O    8   --   7.86968597E+01  9.25470543E+00 -1.65306003E-01  7.24754797E+00
  27   27   27     Sc   21  --   6.05285349E+01  1.84663926E+01 -5.51525347E-02  8.96314988E+00
  28   28   28     Sc   21  --   5.91082504E+01  1.83014582E+01 -1.38081085E-02  8.92993435E+00
  29   29   29     Sc   21  --   5.99301140E+01  2.01017466E+01  1.74236895E-01  8.92720187E+00
  30   30   30     Sc   21  --   5.94034407E+01  1.81317850E+01 -2.47388932E-02  8.93887277E+00
  31   31   31     Pd   46  --   1.03587585E+02  4.35072930E+01  6.49422717E-01  1.71820954E+01
  32   32   32     Pd   46  --   1.15276258E+02  4.35301544E+01 -6.02983755E-02  1.71307454E+01
  33   33   33     Pd   46  --   1.11934091E+02  4.35122515E+01 -7.01385329E-02  1.71718850E+01
  34   34   34     Pd   46  --   1.09931426E+02  4.33938292E+01 -5.06344026E-02  1.71730959E+01
  35   35   35     Th   90  --   1.13928415E+02  8.44739364E+01  1.07227982E-02  9.23478264E+00
  36   36   36     Th   90  --   1.14107379E+02  8.13463912E+01  7.46907063E-02  9.24199714E+00
  37   37   37     Th   90  --   1.16656875E+02  9.60966369E+01 -1.76427313E-01  9.22828825E+00
  38   38   38     Th   90  --   1.14440923E+02  8.70174075E+01 -1.23270307E+00  9.24164620E+00
  39   39   39     Th   90  --   1.28248757E+02  8.80732183E+01 -2.34639426E-01  9.23055231E+00
  40   40   40     Th   90  --   1.14387442E+02  8.03479609E+01 -6.96536205E-02  9.23873431E+00
  41   41   41     Th   90  --   1.15477051E+02  8.12466599E+01  5.96571294E-03  9.23329050E+00
  42   42   42     Th   90  --   1.16372427E+02  8.28445931E+01 -3.23507754E-03  9.21801534E+00
------------------------------------------------------------------------------------------------
  Sum                            3.90877160E+03  1.17215507E+03 -1.73113845E-11  3.67999999E+02
```

critic2 took 7.0 s, reading the grids included, with 16 threads (AMD EPYC).

The basins hold 368.000 of the cell's 368 valence electrons, and fill 579.22 of its 579.22 Å³. An atom's charge is the valence count that the calculation gives it, less the electrons N in its basin. Its radius is that of a sphere of the basin's volume.

| Site | Atoms | Fractional position | Valence | N | Charge (e) | Volume (Å³) | Radius (Å) |
| --- | --- | --- | --- | --- | --- | --- | --- |
| Th1 | 1 | 0.541 0.637 0.655 | 12 | 9.235 | +2.765 | 16.88 | 1.59 |
| Th2 | 1 | 0.985 0.383 0.503 | 12 | 9.242 | +2.758 | 16.91 | 1.59 |
| Th3 | 1 | 0.548 0.138 0.661 | 12 | 9.228 | +2.772 | 17.29 | 1.60 |
| Th4 | 1 | 0.986 0.883 0.504 | 12 | 9.242 | +2.758 | 16.96 | 1.59 |
| Th5 | 1 | 0.868 0.877 0.206 | 12 | 9.231 | +2.769 | 19.00 | 1.66 |
| Th6 | 1 | 0.424 0.130 0.362 | 12 | 9.239 | +2.761 | 16.95 | 1.59 |
| Th7 | 1 | 0.419 0.628 0.353 | 12 | 9.233 | +2.767 | 17.11 | 1.60 |
| Th8 | 1 | 0.847 0.375 0.203 | 12 | 9.218 | +2.782 | 17.24 | 1.60 |
| Sc1 | 1 | 0.340 0.107 0.103 | 11 | 8.963 | +2.037 | 8.97 | 1.29 |
| Sc2 | 1 | 0.296 0.608 0.081 | 11 | 8.930 | +2.070 | 8.76 | 1.28 |
| Sc3 | 1 | 0.697 0.425 0.944 | 11 | 8.927 | +2.073 | 8.88 | 1.28 |
| Sc4 | 1 | 0.760 0.133 0.931 | 11 | 8.939 | +2.061 | 8.80 | 1.28 |
| Pd1 | 1 | 0.875 0.888 0.738 | 18 | 17.182 | +0.818 | 15.35 | 1.54 |
| Pd2 | 1 | 0.424 0.895 0.901 | 18 | 17.131 | +0.869 | 17.08 | 1.60 |
| Pd3 | 1 | 0.891 0.390 0.740 | 18 | 17.172 | +0.828 | 16.59 | 1.58 |
| Pd4 | 1 | 0.976 0.646 0.886 | 18 | 17.173 | +0.827 | 16.29 | 1.57 |
| O1 | 1 | 0.920 0.254 0.357 | 6 | 7.382 | -1.382 | 13.17 | 1.47 |
| O2 | 1 | 0.927 0.002 0.356 | 6 | 7.371 | -1.371 | 12.79 | 1.45 |
| O3 | 1 | 0.059 0.256 0.655 | 6 | 7.256 | -1.256 | 12.26 | 1.43 |
| O4 | 1 | 0.262 0.075 0.951 | 6 | 7.282 | -1.282 | 14.08 | 1.50 |
| O5 | 1 | 0.921 0.756 0.351 | 6 | 7.380 | -1.380 | 13.17 | 1.47 |
| O6 | 1 | 0.246 0.763 0.985 | 6 | 7.075 | -1.075 | 15.50 | 1.55 |
| O7 | 1 | 0.486 0.010 0.508 | 6 | 7.376 | -1.376 | 12.87 | 1.45 |
| O8 | 1 | 0.049 0.015 0.651 | 6 | 7.241 | -1.241 | 11.90 | 1.42 |
| O9 | 1 | 0.482 0.510 0.504 | 6 | 7.378 | -1.378 | 12.91 | 1.46 |
| O10 | 1 | 0.486 0.258 0.508 | 6 | 7.380 | -1.380 | 12.89 | 1.45 |
| O11 | 1 | 0.630 0.016 0.810 | 6 | 7.122 | -1.122 | 11.56 | 1.40 |
| O12 | 1 | 0.483 0.758 0.503 | 6 | 7.382 | -1.382 | 13.07 | 1.46 |
| O13 | 1 | 0.376 0.989 0.219 | 6 | 7.356 | -1.356 | 12.17 | 1.43 |
| O14 | 1 | 0.051 0.757 0.651 | 6 | 7.256 | -1.256 | 11.79 | 1.41 |
| O15 | 1 | 0.667 0.524 0.807 | 6 | 7.081 | -1.081 | 10.92 | 1.38 |
| O16 | 1 | 0.357 0.743 0.198 | 6 | 7.398 | -1.398 | 14.15 | 1.50 |
| O17 | 1 | 0.916 0.504 0.355 | 6 | 7.378 | -1.378 | 12.99 | 1.46 |
| O18 | 1 | 0.705 0.272 0.832 | 6 | 7.254 | -1.254 | 15.55 | 1.55 |
| O19 | 1 | 0.351 0.242 0.208 | 6 | 7.383 | -1.383 | 13.52 | 1.48 |
| O20 | 1 | 0.212 0.492 0.951 | 6 | 7.260 | -1.260 | 13.48 | 1.48 |
| O21 | 1 | 0.785 0.542 0.081 | 6 | 7.383 | -1.383 | 14.06 | 1.50 |
| O22 | 1 | 0.827 0.040 0.091 | 6 | 7.375 | -1.375 | 14.35 | 1.51 |
| O23 | 1 | 0.652 0.768 0.819 | 6 | 6.945 | -0.945 | 10.51 | 1.36 |
| O24 | 1 | 0.349 0.492 0.210 | 6 | 7.373 | -1.373 | 12.63 | 1.44 |
| O25 | 1 | 0.738 0.279 0.039 | 6 | 7.401 | -1.401 | 16.20 | 1.57 |
| O26 | 1 | 0.049 0.514 0.648 | 6 | 7.247 | -1.247 | 11.66 | 1.41 |

For an error bar the charges were found again in r²SCAN with lighter settings: 500 eV, a 3×1×1 mesh, a grid of 48×144×160 points and no rVV10.

```
* Integrated atomic properties
# Integrable properties 1 to 4
# Id   cp   ncp   Name  Z   mult     Volume            Pop             Lap          electrons
  1    1    1      O    8   --   8.88540444E+01  9.41900119E+00  6.54768034E-02  7.38399571E+00
  2    2    2      O    8   --   8.62444265E+01  9.33350836E+00 -5.74784106E-02  7.37254426E+00
  3    3    3      O    8   --   8.28021665E+01  9.35541512E+00  2.23827641E-02  7.25945345E+00
  4    4    4      O    8   --   9.45581239E+01  9.24037215E+00 -1.17601065E-01  7.28241086E+00
  5    5    5      O    8   --   8.88833222E+01  9.50509295E+00  5.09661564E-02  7.38230902E+00
  6    6    6      O    8   --   1.04586725E+02  9.04345102E+00 -2.08777487E-01  7.07652457E+00
  7    7    7      O    8   --   8.67626897E+01  9.31930020E+00 -6.36505736E-02  7.37830509E+00
  8    8    8      O    8   --   8.03064577E+01  9.27447867E+00 -7.97566278E-01  7.24552882E+00
  9    9    9      O    8   --   8.70588022E+01  9.31765282E+00 -2.31312393E-01  7.37829328E+00
  10   10   10     O    8   --   8.69259306E+01  9.36838200E+00  2.58458618E-01  7.38079691E+00
  11   11   11     O    8   --   7.80372193E+01  9.04718689E+00 -1.44393275E+00  7.12500201E+00
  12   12   12     O    8   --   8.81685916E+01  9.37420465E+00  3.39317536E-01  7.38324977E+00
  13   13   13     O    8   --   8.20585354E+01  9.43381997E+00  4.53698082E-02  7.35680445E+00
  14   14   14     O    8   --   7.96098043E+01  9.22989726E+00 -1.71148331E-01  7.25846988E+00
  15   15   15     O    8   --   7.37427154E+01  9.13327883E+00  1.35771512E-01  7.08348941E+00
  16   16   16     O    8   --   9.57198323E+01  9.40873781E+00  4.16951282E-02  7.40114217E+00
  17   17   17     O    8   --   8.76289345E+01  9.41700160E+00 -1.47020543E-01  7.37964862E+00
  18   18   18     O    8   --   1.05089438E+02  9.38994544E+00  1.40471202E-02  7.25512477E+00
  19   19   19     O    8   --   9.13102722E+01  9.44769992E+00  2.68511866E-02  7.38563593E+00
  20   20   20     O    8   --   9.06168895E+01  9.38396315E+00 -5.74444660E-02  7.26088101E+00
  21   21   21     O    8   --   9.44260523E+01  9.44526579E+00 -5.96459808E-01  7.38247258E+00
  22   22   22     O    8   --   9.65493091E+01  9.29984805E+00 -4.56857196E-01  7.37528911E+00
  23   23   23     O    8   --   7.12124464E+01  8.92404195E+00 -1.60384149E+00  6.94969446E+00
  24   24   24     O    8   --   8.51075578E+01  9.33340997E+00 -5.99813664E-02  7.37418567E+00
  25   25   25     O    8   --   1.09708446E+02  9.35773151E+00 -7.45151085E-02  7.40291519E+00
  26   26   26     O    8   --   7.86799220E+01  9.20867785E+00 -6.92393562E-02  7.24935617E+00
  27   27   27     Sc   21  --   6.03842424E+01  1.77627281E+01  2.04339876E-01  8.96117222E+00
  28   28   28     Sc   21  --   5.91288572E+01  1.89039636E+01  4.76396600E-01  8.92719855E+00
  29   29   29     Sc   21  --   6.01469985E+01  1.83093330E+01  3.03469277E-03  8.92645258E+00
  30   30   30     Sc   21  --   5.95495105E+01  1.84018029E+01  1.08621578E-01  8.93874698E+00
  31   31   31     Pd   46  --   1.03472033E+02  8.69403528E+01  1.02387707E+01  1.71795887E+01
  32   32   32     Pd   46  --   1.15468027E+02  4.41582166E+01  1.89981764E-01  1.71254760E+01
  33   33   33     Pd   46  --   1.11832377E+02  4.35388651E+01  1.55067591E-01  1.71699814E+01
  34   34   34     Pd   46  --   1.09721049E+02  4.89022891E+01 -7.51266421E-01  1.71681725E+01
  35   35   35     Th   90  --   1.14016706E+02  9.08237431E+01  1.21873042E+00  9.23117741E+00
  36   36   36     Th   90  --   1.14095299E+02  7.99790470E+01 -1.60927716E-01  9.23799732E+00
  37   37   37     Th   90  --   1.16909858E+02  8.36053428E+01 -9.17554048E-02  9.22688853E+00
  38   38   38     Th   90  --   1.14381991E+02  7.99669970E+01 -6.57182925E+00  9.23743024E+00
  39   39   39     Th   90  --   1.28561157E+02  8.34825072E+01  6.09582656E-02  9.22741633E+00
  40   40   40     Th   90  --   1.14451612E+02  8.07798775E+01 -2.96243836E-02  9.23478734E+00
  41   41   41     Th   90  --   1.15526766E+02  7.99972689E+01  6.30064683E-03  9.22941611E+00
  42   42   42     Th   90  --   1.16476458E+02  7.98216442E+01  9.96910107E-02  9.21457977E+00
------------------------------------------------------------------------------------------------
  Sum                            3.90877160E+03  1.19738534E+03 -1.51774704E-11  3.68000005E+02
```

critic2 took 3.2 s, reading the grids included, with 16 threads (AMD EPYC).

Then they were found with those settings in the hybrid HSE06.

```
       N       E                     dE             d eps       ncg     rms          rms(c)
DAV:   1    -0.442203872942E+03   -0.44220E+03   -0.13153E+01  1256   0.183E+01    0.132E+01
DAV:   2    -0.442469312806E+03   -0.26544E+00   -0.15530E+00  1600   0.729E+00    0.113E+01
DAV:   3    -0.442453619633E+03    0.15693E-01   -0.16175E-01  1568   0.224E+00    0.962E+00
DAV:   4    -0.442426811645E+03    0.26808E-01   -0.30029E-02  1464   0.111E+00    0.712E+00
DAV:   5    -0.442411799364E+03    0.15012E-01   -0.11920E-02  1248   0.577E-01    0.544E+00
DAV:   6    -0.442404402403E+03    0.73970E-02   -0.47928E-03   696   0.418E-01    0.406E+00
DAV:   7    -0.442401058685E+03    0.33437E-02   -0.66181E-03   944   0.364E-01    0.298E+00
DAV:   8    -0.442399486033E+03    0.15727E-02   -0.13457E-03   496   0.380E-01    0.223E+00
DAV:   9    -0.442398826611E+03    0.65942E-03   -0.31902E-03   624   0.376E-01    0.166E+00
DAV:  10    -0.442398575429E+03    0.25118E-03   -0.12594E-03   496   0.361E-01    0.124E+00
DAV:  11    -0.442398489184E+03    0.86245E-04   -0.11856E-03   496   0.353E-01    0.931E-01
DAV:  12    -0.442398497124E+03   -0.79399E-05   -0.10900E-03   496   0.350E-01    0.698E-01
DAV:  13    -0.442398550458E+03   -0.53334E-04   -0.10016E-03   496   0.325E-01    0.525E-01
DAV:  14    -0.442398620021E+03   -0.69563E-04   -0.88934E-04   496   0.321E-01
   1 F= -.44239862E+03 E0= -.44239862E+03  d E =-.542946E-11
```

```
* Integrated atomic properties
# Integrable properties 1 to 4
# Id   cp   ncp   Name  Z   mult     Volume            Pop             Lap          electrons
  1    1    1      O    8   --   8.93023664E+01  9.44574077E+00  6.66368252E-02  7.40985170E+00
  2    2    2      O    8   --   8.66549972E+01  9.36002236E+00 -6.92558870E-02  7.39818036E+00
  3    3    3      O    8   --   8.33277382E+01  9.38339421E+00  1.24421888E-02  7.28745344E+00
  4    4    4      O    8   --   9.52015232E+01  9.27692935E+00 -9.04698193E-02  7.31860993E+00
  5    5    5      O    8   --   8.93352074E+01  9.53240007E+00  4.27976564E-02  7.40875418E+00
  6    6    6      O    8   --   1.05692704E+02  9.08205409E+00 -3.93499286E-02  7.11540163E+00
  7    7    7      O    8   --   8.72361842E+01  9.34646486E+00 -9.15412301E-02  7.40469923E+00
  8    8    8      O    8   --   8.08168447E+01  9.30362117E+00 -7.84516899E-01  7.27456831E+00
  9    9    9      O    8   --   8.75271579E+01  9.34510422E+00 -2.39578640E-01  7.40491364E+00
  10   10   10     O    8   --   8.74053098E+01  9.39568138E+00  2.52765870E-01  7.40728839E+00
  11   11   11     O    8   --   7.85933837E+01  9.07861846E+00 -1.65914444E+00  7.15659241E+00
  12   12   12     O    8   --   8.86599065E+01  9.40153213E+00  3.38827085E-01  7.40984032E+00
  13   13   13     O    8   --   8.24530855E+01  9.46355241E+00  5.12240290E-02  7.38557323E+00
  14   14   14     O    8   --   8.01789301E+01  9.25735479E+00 -1.60236432E-01  7.28577087E+00
  15   15   15     O    8   --   7.43660012E+01  9.16580587E+00  7.60851771E-02  7.11666401E+00
  16   16   16     O    8   --   9.61961939E+01  9.43755741E+00  3.77154238E-02  7.42909283E+00
  17   17   17     O    8   --   8.80594539E+01  9.44411413E+00 -1.55488681E-01  7.40563910E+00
  18   18   18     O    8   --   1.05784686E+02  9.42142519E+00 -1.49686794E-02  7.28679691E+00
  19   19   19     O    8   --   9.17383879E+01  9.47663294E+00  4.00827997E-02  7.41370702E+00
  20   20   20     O    8   --   9.11700959E+01  9.41709811E+00 -5.06441858E-02  7.29357358E+00
  21   21   21     O    8   --   9.50060538E+01  9.47879421E+00 -6.00669311E-01  7.41485155E+00
  22   22   22     O    8   --   9.72387694E+01  9.33382472E+00 -7.07798272E-01  7.40847294E+00
  23   23   23     O    8   --   7.18717165E+01  8.96092793E+00 -1.60151435E+00  6.98687744E+00
  24   24   24     O    8   --   8.54993832E+01  9.36274830E+00 -6.43926342E-02  7.40206643E+00
  25   25   25     O    8   --   1.10243402E+02  9.38990250E+00 -7.09766914E-02  7.43406900E+00
  26   26   26     O    8   --   7.92067992E+01  9.23631249E+00 -7.23643164E-02  7.27687639E+00
  27   27   27     Sc   21  --   5.96687846E+01  1.77080677E+01  1.68143487E-01  8.90803086E+00
  28   28   28     Sc   21  --   5.84585825E+01  1.88490051E+01  5.12432680E-01  8.87452086E+00
  29   29   29     Sc   21  --   5.94482714E+01  1.82522789E+01  9.91915303E-03  8.87158433E+00
  30   30   30     Sc   21  --   5.88305634E+01  1.83454743E+01  1.81436024E-01  8.88427725E+00
  31   31   31     Pd   46  --   1.02713460E+02  8.69153981E+01  9.64144052E+00  1.71511746E+01
  32   32   32     Pd   46  --   1.14248454E+02  4.41201107E+01  4.21994790E-01  1.70856477E+01
  33   33   33     Pd   46  --   1.10906957E+02  4.35163796E+01  1.39350160E-01  1.71444309E+01
  34   34   34     Pd   46  --   1.08864667E+02  4.88834527E+01 -4.86404973E-01  1.71461778E+01
  35   35   35     Th   90  --   1.13109369E+02  9.07610984E+01  1.06120937E+00  9.17045206E+00
  36   36   36     Th   90  --   1.13203760E+02  7.99239584E+01 -1.65595486E-01  9.18435167E+00
  37   37   37     Th   90  --   1.15900196E+02  8.35428621E+01 -5.24142347E-02  9.16598366E+00
  38   38   38     Th   90  --   1.13482827E+02  7.99111115E+01 -5.99319267E+00  9.18308442E+00
  39   39   39     Th   90  --   1.27465456E+02  8.34236561E+01  4.19841618E-02  9.17103369E+00
  40   40   40     Th   90  --   1.13556024E+02  8.07259841E+01 -2.19689449E-02  9.18293290E+00
  41   41   41     Th   90  --   1.14610989E+02  7.99433240E+01  7.02476772E-03  9.17729636E+00
  42   42   42     Th   90  --   1.15536955E+02  7.97678307E+01  8.89745259E-02  9.16284152E+00
------------------------------------------------------------------------------------------------
  Sum                            3.90877160E+03  1.19738761E+03  2.33137121E-12  3.68000005E+02
```

The error bar is the root of the sum of the squares of the two changes in each element's mean. It covers the settings and the choice between these two functionals, and not the choice of how to divide space.

| Element | First run (e) | Lighter settings (e) | HSE06 (e) | ± |
| --- | --- | --- | --- | --- |
| Th | +2.767 | +2.770 | +2.825 | 0.055 |
| Sc | +2.060 | +2.062 | +2.115 | 0.054 |
| Pd | +0.836 | +0.839 | +0.868 | 0.029 |
| O | -1.297 | -1.299 | -1.328 | 0.030 |

Hirshfeld's rule divides space otherwise. It shares the density at each point among the atoms in proportion to their free, neutral densities, and usually gives smaller charges. Here it was applied to the smooth valence density of the first run.

```
* Integrated atomic properties
# Integrable properties 1 to 4
# Id   cp   ncp   Name  Z   mult     Volume            Pop             Lap          electrons
  1    1    1      O    8   --   4.94389680E+01  8.29874408E+00 -3.16061226E+00  6.31645478E+00
  2    2    2      O    8   --   4.87964964E+01  8.28115962E+00 -3.16045130E+00  6.31030593E+00
  3    3    3      O    8   --   5.01203997E+01  8.35158281E+00 -2.72056702E+00  6.32815446E+00
  4    4    4      O    8   --   5.50372135E+01  8.39780586E+00 -2.38726107E+00  6.39084728E+00
  5    5    5      O    8   --   4.94922791E+01  8.38560970E+00 -3.16962588E+00  6.31624007E+00
  6    6    6      O    8   --   6.37278644E+01  8.47152229E+00 -1.75803269E+00  6.38980699E+00
  7    7    7      O    8   --   4.93137358E+01  8.28419204E+00 -3.13435431E+00  6.31993180E+00
  8    8    8      O    8   --   4.95712773E+01  8.34636925E+00 -2.70449320E+00  6.32406391E+00
  9    9    9      O    8   --   4.93515964E+01  8.31135797E+00 -3.13770426E+00  6.32097851E+00
  10   10   10     O    8   --   4.92852474E+01  8.30119059E+00 -3.14450795E+00  6.32073423E+00
  11   11   11     O    8   --   5.15050689E+01  8.34370152E+00 -2.11464087E+00  6.35025934E+00
  12   12   12     O    8   --   4.97001205E+01  8.31835601E+00 -3.13653606E+00  6.32327116E+00
  13   13   13     O    8   --   4.75991278E+01  8.31211836E+00 -3.06287647E+00  6.32256409E+00
  14   14   14     O    8   --   4.96359894E+01  8.37137362E+00 -2.71112112E+00  6.33170434E+00
  15   15   15     O    8   --   5.15615432E+01  8.35300798E+00 -2.04790791E+00  6.33513089E+00
  16   16   16     O    8   --   5.24583148E+01  8.32464827E+00 -2.99378006E+00  6.35045714E+00
  17   17   17     O    8   --   4.91332777E+01  8.36343789E+00 -3.16981781E+00  6.31544399E+00
  18   18   18     O    8   --   5.81117089E+01  8.32173332E+00 -2.33447890E+00  6.37641584E+00
  19   19   19     O    8   --   5.05728534E+01  8.31769326E+00 -3.02187243E+00  6.33566208E+00
  20   20   20     O    8   --   5.40564714E+01  8.37180930E+00 -2.34984023E+00  6.38316278E+00
  21   21   21     O    8   --   5.30255857E+01  8.38012724E+00 -2.76343811E+00  6.37591876E+00
  22   22   22     O    8   --   5.44066428E+01  8.33650384E+00 -2.76873892E+00  6.37143881E+00
  23   23   23     O    8   --   5.26730317E+01  8.40088952E+00 -1.64401269E+00  6.32107646E+00
  24   24   24     O    8   --   4.87680270E+01  8.35414075E+00 -3.09102308E+00  6.32659802E+00
  25   25   25     O    8   --   5.61765257E+01  8.33133026E+00 -2.82309525E+00  6.36067388E+00
  26   26   26     O    8   --   4.90731351E+01  8.33512521E+00 -2.71790232E+00  6.32307402E+00
  27   27   27     Sc   21  --   1.26454101E+02  2.00089533E+01  4.02090349E+00  1.04928958E+01
  28   28   28     Sc   21  --   1.31926578E+02  1.99209442E+01  4.40086447E+00  1.05376597E+01
  29   29   29     Sc   21  --   1.36072228E+02  2.17389486E+01  4.63201752E+00  1.05560907E+01
  30   30   30     Sc   21  --   1.38576870E+02  1.97476389E+01  4.52349699E+00  1.05479824E+01
  31   31   31     Pd   46  --   1.03935437E+02  4.37870010E+01  1.07049555E-01  1.74642829E+01
  32   32   32     Pd   46  --   1.19901205E+02  4.38839883E+01  5.86267560E-01  1.74876026E+01
  33   33   33     Pd   46  --   1.08464681E+02  4.37381657E+01 -1.53079954E-01  1.74009679E+01
  34   34   34     Pd   46  --   1.10903942E+02  4.36780950E+01  1.99012890E-01  1.74619221E+01
  35   35   35     Th   90  --   1.98619219E+02  8.67579740E+01  7.32384719E+00  1.15288276E+01
  36   36   36     Th   90  --   1.92335671E+02  8.35169268E+01  6.59174096E+00  1.14233297E+01
  37   37   37     Th   90  --   2.05521203E+02  9.83132069E+01  7.03074091E+00  1.14554684E+01
  38   38   38     Th   90  --   1.92520377E+02  8.91884138E+01  6.59404027E+00  1.14230398E+01
  39   39   39     Th   90  --   2.17342362E+02  9.01244635E+01  6.20531827E+00  1.12991777E+01
  40   40   40     Th   90  --   1.91237322E+02  8.24663233E+01  6.37573147E+00  1.13708188E+01
  41   41   41     Th   90  --   1.94187267E+02  8.33652622E+01  6.36488647E+00  1.13643876E+01
  42   42   42     Th   90  --   1.98180632E+02  8.49532359E+01  6.42585408E+00  1.13451756E+01
------------------------------------------------------------------------------------------------
  Sum                            3.90877160E+03  1.17215507E+03 -4.60185667E-10  3.67999999E+02
```

critic2 took 14.5 s, reading the grids included, with 16 threads (AMD EPYC).

| Element | Valence | Mean N | Hirshfeld charge (e) | Bader charge (e) |
| --- | --- | --- | --- | --- |
| Th | 12 | 11.401 | +0.599 | +2.767 |
| Sc | 11 | 10.534 | +0.466 | +2.060 |
| Pd | 18 | 17.454 | +0.546 | +0.836 |
| O | 6 | 6.340 | -0.340 | -1.297 |

The nominal charges are oxidation states that were assumed with the composition, and not calculated, so they need not be this structure's. Against them the mean Bader charges are Th +2.77 for +4 (69%), Sc +2.06 for +3 (69%), Pd +0.84 for +2 (42%) and O -1.30 for -2 (65%).

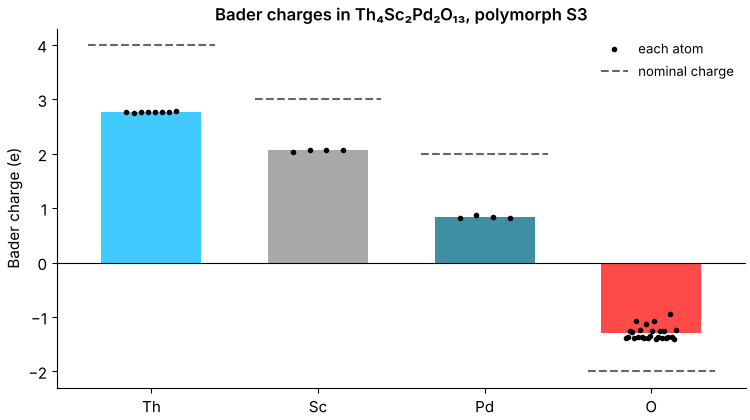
The Bader charge of each atom (dots) and each element's mean (bars), with the assumed nominal charges (dashed).

Neighbours are pairs with no third atom in the sphere that they span, and within 1.2 times either atom's nearest distance, with each distance scaled by the two covalent radii. A contact with under a fifth of the density of the densest one between the same elements is left out, as is one whose line dips twice. Along each pair's straight line the density of all electrons was interpolated, and its least value found. That lies close to the bond critical point of an unbent bond. It is low where closed shells touch, and higher where electrons are shared. Its place divides the distance into two radii.

| Pair | Distance (Å) | In the cell | Least density (e/Å³) | First radius (Å) | Second radius (Å) |
| --- | --- | --- | --- | --- | --- |
| Pd3–O15 | 1.981 | 1 | 0.810 | 1.03 | 0.95 |
| Pd1–O11 | 2.002 | 1 | 0.758 | 1.04 | 0.96 |
| Pd4–O23 | 2.002 | 1 | 0.766 | 1.04 | 0.96 |
| Pd1–O23 | 2.003 | 1 | 0.774 | 1.04 | 0.96 |
| Pd3–O26 | 2.005 | 1 | 0.742 | 1.04 | 0.96 |
| Pd3–O3 | 2.006 | 1 | 0.739 | 1.04 | 0.96 |
| Pd1–O8 | 2.012 | 1 | 0.732 | 1.05 | 0.97 |
| Pd4–O15 | 2.012 | 1 | 0.745 | 1.05 | 0.97 |
| Pd1–O14 | 2.016 | 1 | 0.722 | 1.05 | 0.97 |
| Pd3–O18 | 2.018 | 1 | 0.726 | 1.05 | 0.97 |
| Pd4–O6 | 2.021 | 1 | 0.747 | 1.05 | 0.97 |
| Pd2–O6 | 2.041 | 1 | 0.696 | 1.06 | 0.98 |
| Pd2–O23 | 2.042 | 1 | 0.690 | 1.06 | 0.98 |
| Pd2–O11 | 2.059 | 1 | 0.652 | 1.05 | 1.01 |
| Pd4–O20 | 2.092 | 1 | 0.615 | 1.09 | 1.00 |
| Pd2–O4 | 2.200 | 1 | 0.473 | 1.14 | 1.06 |
| Sc1–O19 | 2.018 | 1 | 0.607 | 1.01 | 1.01 |
| Sc4–O18 | 2.036 | 1 | 0.565 | 1.02 | 1.02 |
| Sc1–O13 | 2.038 | 1 | 0.577 | 1.02 | 1.02 |
| Sc1–O4 | 2.049 | 1 | 0.579 | 1.02 | 1.02 |
| Sc3–O20 | 2.067 | 1 | 0.539 | 1.03 | 1.03 |
| Sc2–O21 | 2.068 | 1 | 0.544 | 1.03 | 1.03 |
| Sc4–O4 | 2.074 | 1 | 0.530 | 1.04 | 1.04 |
| Sc4–O11 | 2.074 | 1 | 0.524 | 1.04 | 1.04 |
| Sc3–O25 | 2.078 | 1 | 0.535 | 1.04 | 1.04 |
| Sc1–O22 | 2.089 | 1 | 0.518 | 1.04 | 1.04 |
| Sc4–O4 | 2.116 | 1 | 0.483 | 1.06 | 1.06 |
| Sc2–O16 | 2.122 | 1 | 0.466 | 1.06 | 1.06 |
| Sc1–O22 | 2.138 | 1 | 0.457 | 1.07 | 1.07 |
| Sc2–O20 | 2.140 | 1 | 0.459 | 1.07 | 1.07 |
| Sc4–O25 | 2.142 | 1 | 0.452 | 1.07 | 1.07 |
| Sc2–O21 | 2.147 | 1 | 0.443 | 1.07 | 1.07 |
| Sc3–O15 | 2.149 | 1 | 0.441 | 1.07 | 1.07 |
| Sc3–O20 | 2.151 | 1 | 0.442 | 1.05 | 1.10 |
| Sc2–O6 | 2.152 | 1 | 0.424 | 1.08 | 1.08 |
| Sc2–O24 | 2.167 | 1 | 0.417 | 1.08 | 1.08 |
| Sc3–O21 | 2.213 | 1 | 0.382 | 1.08 | 1.13 |
| Sc3–O18 | 2.238 | 1 | 0.357 | 1.10 | 1.14 |
| Sc4–O22 | 2.383 | 1 | 0.254 | 1.17 | 1.22 |
| Th3–O3 | 2.326 | 1 | 0.557 | 1.28 | 1.05 |
| Th5–O13 | 2.329 | 1 | 0.562 | 1.28 | 1.05 |
| Th5–O13 | 2.335 | 1 | 0.553 | 1.28 | 1.05 |
| Th1–O14 | 2.345 | 1 | 0.532 | 1.29 | 1.06 |
| Th8–O24 | 2.345 | 1 | 0.542 | 1.29 | 1.06 |
| Th1–O26 | 2.352 | 1 | 0.524 | 1.29 | 1.06 |
| Th8–O24 | 2.363 | 1 | 0.521 | 1.30 | 1.06 |
| Th5–O5 | 2.367 | 1 | 0.517 | 1.30 | 1.07 |
| Th6–O7 | 2.370 | 1 | 0.513 | 1.30 | 1.07 |
| Th3–O8 | 2.374 | 1 | 0.502 | 1.31 | 1.07 |
| Th6–O10 | 2.377 | 1 | 0.504 | 1.31 | 1.07 |
| Th2–O26 | 2.380 | 1 | 0.505 | 1.31 | 1.07 |
| Th5–O22 | 2.388 | 1 | 0.500 | 1.31 | 1.07 |
| Th2–O1 | 2.389 | 1 | 0.491 | 1.31 | 1.08 |
| Th7–O17 | 2.389 | 1 | 0.491 | 1.31 | 1.08 |
| Th4–O2 | 2.392 | 1 | 0.486 | 1.32 | 1.08 |
| Th6–O1 | 2.397 | 1 | 0.482 | 1.32 | 1.08 |
| Th2–O9 | 2.399 | 1 | 0.481 | 1.32 | 1.08 |
| Th4–O12 | 2.401 | 1 | 0.478 | 1.32 | 1.08 |
| Th7–O24 | 2.401 | 1 | 0.476 | 1.32 | 1.08 |
| Th6–O2 | 2.403 | 1 | 0.476 | 1.32 | 1.08 |
| Th7–O17 | 2.403 | 1 | 0.476 | 1.32 | 1.08 |
| Th1–O15 | 2.404 | 1 | 0.478 | 1.32 | 1.08 |
| Th2–O17 | 2.404 | 1 | 0.473 | 1.32 | 1.08 |
| Th5–O2 | 2.404 | 1 | 0.477 | 1.32 | 1.08 |
| Th8–O25 | 2.408 | 1 | 0.473 | 1.32 | 1.08 |
| Th2–O10 | 2.410 | 1 | 0.467 | 1.33 | 1.08 |
| Th4–O7 | 2.411 | 1 | 0.468 | 1.33 | 1.08 |
| Th7–O9 | 2.411 | 1 | 0.468 | 1.33 | 1.08 |
| Th4–O8 | 2.412 | 1 | 0.471 | 1.33 | 1.09 |
| Th3–O3 | 2.413 | 1 | 0.473 | 1.33 | 1.09 |
| Th4–O12 | 2.413 | 1 | 0.465 | 1.33 | 1.09 |
| Th2–O10 | 2.414 | 1 | 0.464 | 1.33 | 1.09 |
| Th3–O11 | 2.416 | 1 | 0.453 | 1.33 | 1.09 |
| Th6–O1 | 2.417 | 1 | 0.460 | 1.33 | 1.09 |
| Th1–O14 | 2.419 | 1 | 0.465 | 1.33 | 1.09 |
| Th3–O8 | 2.421 | 1 | 0.466 | 1.33 | 1.09 |
| Th7–O12 | 2.423 | 1 | 0.456 | 1.33 | 1.09 |
| Th7–O5 | 2.423 | 1 | 0.454 | 1.33 | 1.09 |
| Th6–O19 | 2.424 | 1 | 0.457 | 1.33 | 1.09 |
| Th4–O14 | 2.426 | 1 | 0.457 | 1.33 | 1.09 |
| Th1–O9 | 2.431 | 1 | 0.447 | 1.34 | 1.09 |
| Th2–O9 | 2.431 | 1 | 0.448 | 1.34 | 1.09 |
| Th6–O13 | 2.431 | 1 | 0.441 | 1.34 | 1.09 |
| Th4–O7 | 2.432 | 1 | 0.446 | 1.34 | 1.09 |
| Th7–O5 | 2.432 | 1 | 0.444 | 1.34 | 1.09 |
| Th1–O26 | 2.438 | 1 | 0.447 | 1.34 | 1.10 |
| Th5–O16 | 2.442 | 1 | 0.441 | 1.34 | 1.10 |
| Th6–O2 | 2.443 | 1 | 0.435 | 1.34 | 1.10 |
| Th4–O5 | 2.449 | 1 | 0.430 | 1.35 | 1.10 |
| Th8–O19 | 2.451 | 1 | 0.427 | 1.35 | 1.10 |
| Th8–O17 | 2.455 | 1 | 0.424 | 1.35 | 1.10 |
| Th3–O10 | 2.457 | 1 | 0.423 | 1.35 | 1.11 |
| Th3–O7 | 2.458 | 1 | 0.421 | 1.35 | 1.11 |
| Th1–O12 | 2.459 | 1 | 0.422 | 1.35 | 1.11 |
| Th7–O16 | 2.461 | 1 | 0.425 | 1.35 | 1.11 |
| Th8–O21 | 2.470 | 1 | 0.420 | 1.36 | 1.11 |
| Th8–O19 | 2.471 | 1 | 0.405 | 1.36 | 1.11 |
| Th8–O1 | 2.473 | 1 | 0.406 | 1.36 | 1.11 |
| Th5–O16 | 2.480 | 1 | 0.405 | 1.36 | 1.12 |
| Th2–O3 | 2.481 | 1 | 0.403 | 1.36 | 1.12 |
| Th1–O23 | 2.597 | 1 | 0.305 | 1.43 | 1.17 |
| Th3–O18 | 2.708 | 1 | 0.245 | 1.46 | 1.25 |
| Pd1–Pd2 | 2.881 | 1 | 0.217 | 1.44 | 1.44 |
| Sc2–Pd4 | 2.807 | 1 | 0.177 | 1.26 | 1.54 |
| Sc3–Pd4 | 2.829 | 1 | 0.174 | 1.27 | 1.56 |

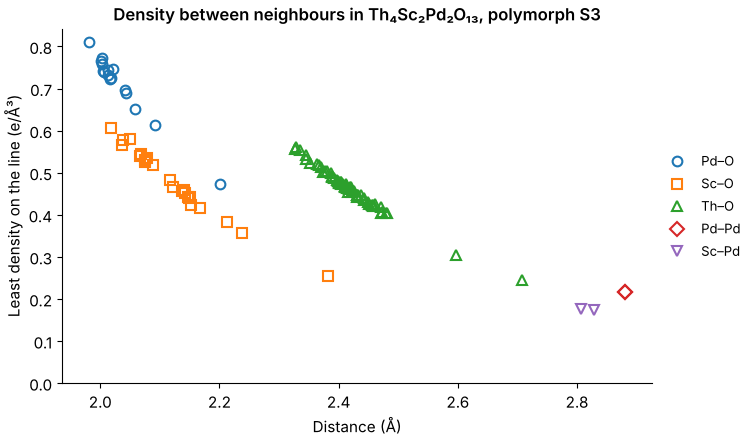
The least electron density on the straight line between each pair of neighbours, against their distance.

This is the density in e/Å³ along the densest contact of each pair of elements, against the share of the way from the first atom to the second.

| Share | Pd–O, 1.98 Å | Sc–O, 2.02 Å | Th–O, 2.33 Å | Pd–Pd, 2.88 Å | Sc–Pd, 2.81 Å |
| --- | --- | --- | --- | --- | --- |
| 0.15 | 32.1 | 11.5 | 45.8 | 13.4 | 7.05 |
| 0.20 | 14.1 | 7.29 | 18.8 | 6.95 | 4.04 |
| 0.25 | 9.13 | 5.19 | 7.21 | 3.02 | 1.83 |
| 0.30 | 5.22 | 3.19 | 3.44 | 1.33 | 0.768 |
| 0.35 | 2.8 | 1.83 | 2.04 | 0.643 | 0.348 |
| 0.40 | 1.57 | 1.06 | 1.3 | 0.359 | 0.208 |
| 0.45 | 1.02 | 0.708 | 0.859 | 0.245 | 0.177 |
| 0.50 | 0.825 | 0.607 | 0.631 | 0.217 | 0.199 |
| 0.55 | 0.843 | 0.677 | 0.562 | 0.256 | 0.266 |
| 0.60 | 1.03 | 0.901 | 0.634 | 0.38 | 0.41 |
| 0.65 | 1.42 | 1.32 | 0.871 | 0.678 | 0.743 |
| 0.70 | 2.05 | 2 | 1.35 | 1.38 | 1.54 |
| 0.75 | 3.03 | 3.06 | 2.2 | 3.09 | 3.51 |
| 0.80 | 4.41 | 4.58 | 3.6 | 7.02 | 7.94 |
| 0.85 | 6.16 | 6.51 | 5.61 | 13.4 | 14.7 |

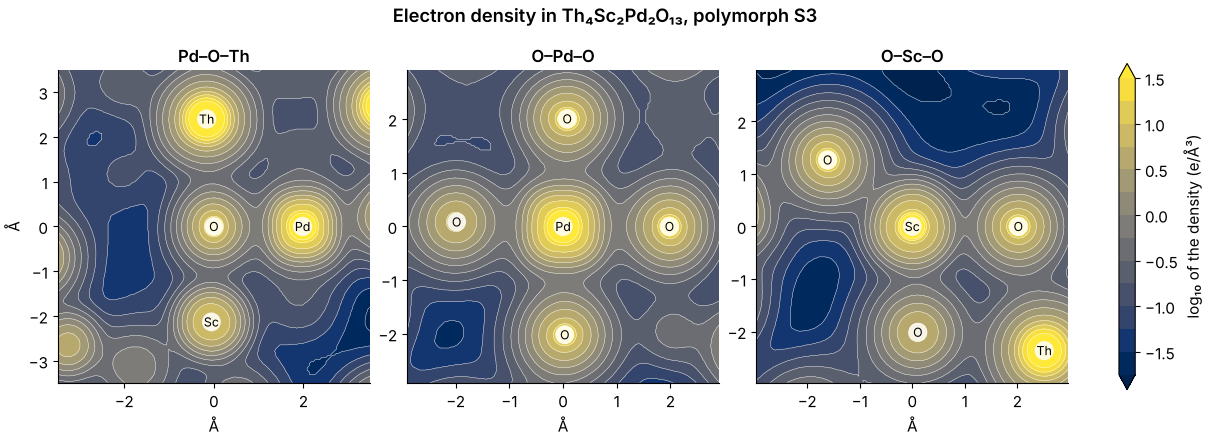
The density of all electrons in planes through Pd–O–Th, O–Pd–O and O–Sc–O, with contours a quarter of a decade apart. Atoms within 0.35 Å of a plane are labelled.

The electron localisation function, ELF, is near 1 where electrons pair, 0.5 in a uniform gas, and near 0 between closed shells. It was found from the smooth valence orbitals on a grid of 24×70×84 points, so it is only qualitative near a nucleus, and means nothing inside the cores. These are its values along the same lines.

| Share | Pd–O | Sc–O | Th–O | Pd–Pd | Sc–Pd |
| --- | --- | --- | --- | --- | --- |
| 0.25 | 0.57 | 0.85 | 0.85 | 0.55 | 0.78 |
| 0.30 | 0.48 | 0.82 | 0.86 | 0.43 | 0.48 |
| 0.35 | 0.35 | 0.67 | 0.84 | 0.31 | 0.14 |
| 0.40 | 0.22 | 0.40 | 0.73 | 0.21 | 0.05 |
| 0.45 | 0.15 | 0.19 | 0.52 | 0.14 | 0.06 |
| 0.50 | 0.18 | 0.18 | 0.31 | 0.12 | 0.11 |
| 0.55 | 0.35 | 0.34 | 0.26 | 0.17 | 0.17 |
| 0.60 | 0.60 | 0.61 | 0.39 | 0.26 | 0.23 |
| 0.65 | 0.77 | 0.78 | 0.63 | 0.35 | 0.34 |
| 0.70 | 0.82 | 0.83 | 0.80 | 0.46 | 0.51 |
| 0.75 | 0.79 | 0.83 | 0.84 | 0.57 | 0.65 |

| Pair | Mean ELF where the density is least |
| --- | --- |
| Pd–O | 0.21 |
| Sc–O | 0.15 |
| Th–O | 0.22 |
| Pd–Pd | 0.12 |
| Sc–Pd | 0.06 |

Its maxima above 0.6 that lie over 0.45 Å from every nucleus mark bonding pairs, lone pairs, or the closed outer shell of an anion or a cation. One this close to a heavy atom can lie inside its core. In a void with almost no density the function is unreliable. Those over 0.5 Å beyond the nearest atom's covalent radius aren't listed. This is the highest beside each site.

| Nearest site | ELF | Fractional position | Distance (Å) | Next nearest | Its distance (Å) |
| --- | --- | --- | --- | --- | --- |
| Th5 | 0.90 | 0.875 0.943 0.214 | 0.73 | O22 | 1.98 |
| Th1 | 0.90 | 0.375 0.643 0.619 | 0.77 | O14 | 1.88 |
| Th6 | 0.90 | 0.417 0.200 0.357 | 0.78 | O1 | 2.05 |
| Th7 | 0.90 | 0.417 0.557 0.357 | 0.78 | O9 | 2.04 |
| Th3 | 0.90 | 0.417 0.143 0.619 | 0.72 | O3 | 1.98 |
| Th2 | 0.90 | 0.833 0.386 0.464 | 0.75 | O17 | 2.04 |
| Th8 | 0.89 | 0.958 0.371 0.155 | 0.82 | O25 | 1.95 |
| Th4 | 0.89 | 0.125 0.886 0.548 | 0.75 | O8 | 2.01 |
| O23 | 0.89 | 0.542 0.743 0.798 | 0.56 | Th1 | 2.22 |
| Sc1 | 0.89 | 0.333 0.057 0.095 | 0.55 | O13 | 1.83 |
| O6 | 0.89 | 0.125 0.786 0.000 | 0.60 | Pd4 | 2.17 |
| Sc4 | 0.88 | 0.625 0.143 0.917 | 0.56 | O4 | 1.73 |
| Sc2 | 0.88 | 0.167 0.629 0.083 | 0.56 | O21 | 1.78 |
| O15 | 0.88 | 0.583 0.500 0.833 | 0.58 | Sc3 | 1.72 |
| Sc3 | 0.88 | 0.583 0.400 0.929 | 0.54 | O20 | 1.84 |
| O11 | 0.87 | 0.500 0.029 0.786 | 0.59 | Th3 | 2.11 |
| O20 | 0.87 | 0.292 0.471 0.917 | 0.63 | Sc3 | 1.68 |
| O4 | 0.86 | 0.167 0.086 0.917 | 0.58 | Sc4 | 1.73 |
| O18 | 0.86 | 0.583 0.300 0.845 | 0.62 | Sc3 | 1.90 |
| O8 | 0.86 | 0.167 0.029 0.679 | 0.58 | Th3 | 1.96 |
| O14 | 0.86 | 0.167 0.743 0.679 | 0.57 | Th1 | 1.94 |
| O26 | 0.86 | 0.125 0.543 0.679 | 0.57 | Th1 | 2.00 |
| O3 | 0.86 | 0.167 0.229 0.679 | 0.59 | Th3 | 1.85 |
| O21 | 0.85 | 0.917 0.571 0.083 | 0.61 | Sc2 | 1.56 |
| O25 | 0.85 | 0.750 0.271 0.083 | 0.60 | Th8 | 1.95 |
| O22 | 0.85 | 0.792 0.057 0.048 | 0.62 | Sc4 | 1.78 |
| O24 | 0.84 | 0.333 0.529 0.179 | 0.59 | Sc2 | 1.58 |
| O16 | 0.84 | 0.292 0.786 0.179 | 0.58 | Th5 | 2.02 |
| O13 | 0.84 | 0.500 0.971 0.238 | 0.56 | Th5 | 1.88 |
| O19 | 0.84 | 0.333 0.257 0.250 | 0.60 | Th6 | 2.08 |
| O7 | 0.84 | 0.542 0.971 0.536 | 0.60 | Th4 | 2.10 |
| O2 | 0.84 | 0.833 0.043 0.345 | 0.59 | Th6 | 1.91 |
| O10 | 0.84 | 0.458 0.300 0.536 | 0.61 | Th2 | 2.09 |
| O9 | 0.84 | 0.542 0.543 0.476 | 0.59 | Th7 | 1.92 |
| O12 | 0.84 | 0.500 0.714 0.476 | 0.60 | Th7 | 1.88 |
| O1 | 0.84 | 0.917 0.214 0.321 | 0.64 | Th6 | 2.22 |
| O5 | 0.84 | 0.958 0.771 0.393 | 0.59 | Th4 | 1.90 |
| O17 | 0.84 | 0.042 0.471 0.357 | 0.61 | Th2 | 2.24 |
| Pd2 | 0.73 | 0.333 0.900 0.929 | 0.55 | O6 | 1.76 |
| Pd1 | 0.73 | 0.917 0.886 0.702 | 0.53 | O14 | 1.67 |
| Pd3 | 0.73 | 0.875 0.343 0.738 | 0.52 | O3 | 1.69 |
| Pd4 | 0.72 | 0.083 0.643 0.917 | 0.55 | O6 | 1.67 |

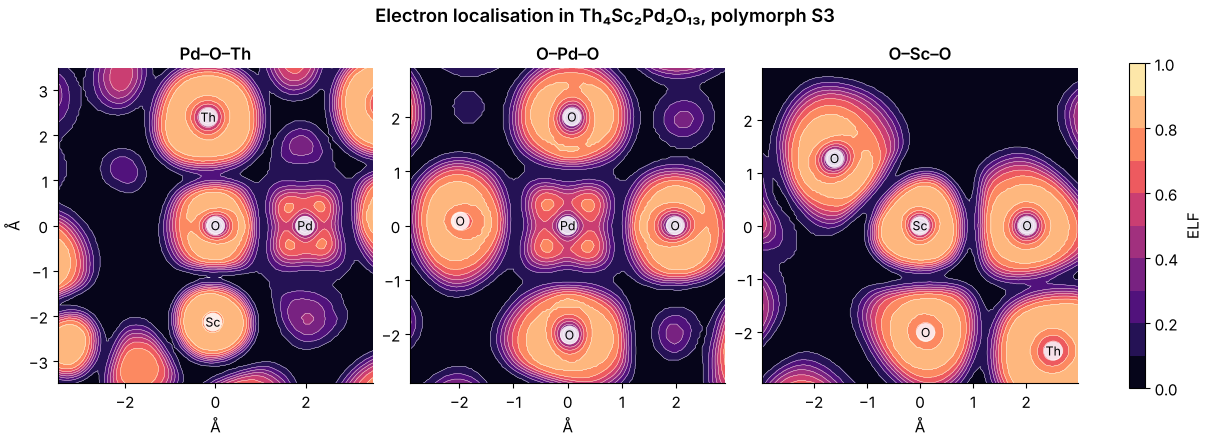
The electron localisation function of the valence electrons in planes through Pd–O–Th, O–Pd–O and O–Sc–O. Atoms within 0.35 Å of a plane are labelled, and values inside their cores mean nothing. Any specks or ragged edges where the density is low are numerical noise.

VASP averages an electron's electrostatic energy in the smooth density over a small sphere round each nucleus. Between atoms of one element, a lower energy tends to bind the core electrons more tightly. It isn't a core level, which also feels exchange and correlation, and the true shape of the atom's own shells inside its sphere. So calculated core levels can split by more or less. These are VASP's values in eV, with the atoms in order of atomic number.

```
 average (electrostatic) potential at core
       1-117.2812       2-117.3505       3-117.6528       4-117.3364       5-117.3530
       6-117.2629       7-117.2593       8-117.6498       9-117.2142      10-117.2770
      11-117.9004      12-117.2354      13-117.6177      14-117.7289      15-117.9655
      16-117.1779      17-117.2361      18-117.3095      19-117.3212      20-117.2847
      21-116.9133      22-116.9111      23-118.4438      24-117.1871      25-116.9105
      26-117.7170      27-100.5519      28-100.6013      29-100.7187      30-100.6029
      31 -96.7109      32 -96.2889      33 -96.6441      34 -96.3952      35 -64.0155
      36 -63.7702      37 -64.1214      38 -63.8437      39 -64.2401      40 -63.7950
      41 -63.8248      42 -63.9002
```

| Site | Energy at the core (eV) | Below the element's mean (eV) | Madelung potential of the Bader charges (V) | Of the nominal charges (V) |
| --- | --- | --- | --- | --- |
| Th1 | -64.016 | +0.08 | -25.45 | -37.57 |
| Th2 | -63.770 | -0.17 | -25.43 | -37.57 |
| Th3 | -64.121 | +0.18 | -25.63 | -37.81 |
| Th4 | -63.844 | -0.10 | -25.36 | -37.38 |
| Th5 | -64.240 | +0.30 | -25.24 | -37.02 |
| Th6 | -63.795 | -0.14 | -25.57 | -37.88 |
| Th7 | -63.825 | -0.11 | -25.64 | -37.89 |
| Th8 | -63.900 | -0.04 | -25.82 | -37.87 |
| Sc1 | -100.552 | -0.07 | -22.63 | -33.46 |
| Sc2 | -100.601 | -0.02 | -23.17 | -34.12 |
| Sc3 | -100.719 | +0.10 | -23.36 | -34.23 |
| Sc4 | -100.603 | -0.02 | -23.45 | -34.59 |
| Pd1 | -96.711 | +0.20 | -12.61 | -24.09 |
| Pd2 | -96.289 | -0.22 | -13.82 | -24.95 |
| Pd3 | -96.644 | +0.13 | -12.92 | -25.12 |
| Pd4 | -96.395 | -0.11 | -12.97 | -25.50 |
| O1 | -117.281 | -0.12 | +15.94 | +22.26 |
| O2 | -117.350 | -0.05 | +15.66 | +21.96 |
| O3 | -117.653 | +0.25 | +13.71 | +22.12 |
| O4 | -117.336 | -0.07 | +13.69 | +22.05 |
| O5 | -117.353 | -0.05 | +15.94 | +22.33 |
| O6 | -117.263 | -0.14 | +8.79 | +18.89 |
| O7 | -117.259 | -0.14 | +15.83 | +22.24 |
| O8 | -117.650 | +0.25 | +13.39 | +21.95 |
| O9 | -117.214 | -0.19 | +15.80 | +22.15 |
| O10 | -117.277 | -0.13 | +16.00 | +22.46 |
| O11 | -117.900 | +0.50 | +10.68 | +21.15 |
| O12 | -117.235 | -0.17 | +15.96 | +22.45 |
| O13 | -117.618 | +0.21 | +16.26 | +23.34 |
| O14 | -117.729 | +0.33 | +14.02 | +22.91 |
| O15 | -117.966 | +0.56 | +10.28 | +20.80 |
| O16 | -117.178 | -0.23 | +16.01 | +22.30 |
| O17 | -117.236 | -0.17 | +15.74 | +21.96 |
| O18 | -117.309 | -0.09 | +12.40 | +20.33 |
| O19 | -117.321 | -0.08 | +16.19 | +22.84 |
| O20 | -117.285 | -0.12 | +13.33 | +21.62 |
| O21 | -116.913 | -0.49 | +15.55 | +22.11 |
| O22 | -116.911 | -0.49 | +15.16 | +22.20 |
| O23 | -118.444 | +1.04 | +7.40 | +20.03 |
| O24 | -117.187 | -0.22 | +15.80 | +22.19 |
| O25 | -116.910 | -0.49 | +15.27 | +21.40 |
| O26 | -117.717 | +0.31 | +13.72 | +22.25 |

The Madelung potentials are Ewald sums over point charges at the other nuclei. A higher one binds electrons more tightly, but it leaves out the atom's own charge and the shapes of its neighbours, so it need not follow small shifts. Their energy, E = ½ Σ qV, is -15.29 eV per atom with the Bader charges and -35.11 with the nominal ones.

## Thermal expansion and heat capacity of polymorph S3

The potential here is PET-OMat (pet-omat-s v1.0.0), an open one that learned PBE and covers these elements. It has no spin–orbit coupling, and no bar covers that. Th is given a mass of 232.04, and the heat and damage of radioactive decay are left out.

A harmonic crystal doesn't expand. A real one does because its frequencies change with strain, so that straining it can lower the phonons' free energy at the cost of some elastic energy. Two routes are taken. The first expands to first order about the static structure, which gives every direction. The second finds the least of the free energy over several volumes, which also gives the bulk modulus against temperature, but it keeps the static shape of the cell at each volume. Neither includes the change of frequency that the phonons' own amplitudes bring.

### Polymorph S3

The structure (P1, 42 atoms) was taken from DFT and relaxed again in PET-OMat, since phonons need a structure at rest in the forces that are used. Its volume went from 13.791 to 14.135 Å³ per atom, a change of 2.5%, and the furthest that an atom moved within the cell was 0.053 Å. The conventional cell is then a = 3.981, b = 11.058 and c = 13.592 Å, with α = 91.1°, β = 97.0° and γ = 90.1°.

The force constants come from moving each of the 42 atoms of the primitive cell by ±0.02 Å along three axes, in a supercell of 420 atoms whose shortest repeat is 19.8 Å. On a mesh of 16×6×4 wave vectors, which avoids Γ, the frequencies reach 19.68 THz and average 9.21 THz. The lowest is 0.31 THz, so none is imaginary.

The mesh's modes are spread as follows, per atom of the crystal. Each mode is divided among the elements by their shares of its kinetic energy.

| Frequency (THz) | All | O | Sc | Pd | Th |
| --- | --- | --- | --- | --- | --- |
| 0.00 to 0.66 | 0.0016 | 0.0002 | 0.0001 | 0.0002 | 0.0011 |
| 0.66 to 1.31 | 0.0150 | 0.0019 | 0.0008 | 0.0018 | 0.0105 |
| 1.31 to 1.97 | 0.0441 | 0.0056 | 0.0027 | 0.0069 | 0.0289 |
| 1.97 to 2.62 | 0.1348 | 0.0135 | 0.0063 | 0.0207 | 0.0944 |
| 2.62 to 3.28 | 0.2103 | 0.0160 | 0.0072 | 0.0328 | 0.1543 |
| 3.28 to 3.94 | 0.1467 | 0.0153 | 0.0095 | 0.0418 | 0.0801 |
| 3.94 to 4.59 | 0.1421 | 0.0195 | 0.0134 | 0.0468 | 0.0624 |
| 4.59 to 5.25 | 0.1489 | 0.0245 | 0.0186 | 0.0319 | 0.0740 |
| 5.25 to 5.90 | 0.1021 | 0.0248 | 0.0203 | 0.0285 | 0.0285 |
| 5.90 to 6.56 | 0.0840 | 0.0369 | 0.0207 | 0.0178 | 0.0086 |
| 6.56 to 7.22 | 0.1042 | 0.0644 | 0.0269 | 0.0069 | 0.0060 |
| 7.22 to 7.87 | 0.1280 | 0.0906 | 0.0258 | 0.0068 | 0.0048 |
| 7.87 to 8.53 | 0.1431 | 0.1129 | 0.0210 | 0.0054 | 0.0039 |
| 8.53 to 9.18 | 0.1410 | 0.1133 | 0.0210 | 0.0036 | 0.0031 |
| 9.18 to 9.84 | 0.1276 | 0.1032 | 0.0196 | 0.0026 | 0.0022 |
| 9.84 to 10.50 | 0.1161 | 0.0936 | 0.0187 | 0.0023 | 0.0014 |
| 10.50 to 11.15 | 0.1338 | 0.1156 | 0.0140 | 0.0029 | 0.0013 |
| 11.15 to 11.81 | 0.1105 | 0.0998 | 0.0079 | 0.0020 | 0.0008 |
| 11.81 to 12.46 | 0.1527 | 0.1455 | 0.0045 | 0.0019 | 0.0007 |
| 12.46 to 13.12 | 0.1200 | 0.1143 | 0.0033 | 0.0018 | 0.0005 |
| 13.12 to 13.78 | 0.1024 | 0.0963 | 0.0041 | 0.0016 | 0.0004 |
| 13.78 to 14.43 | 0.0755 | 0.0695 | 0.0033 | 0.0025 | 0.0003 |
| 14.43 to 15.09 | 0.0888 | 0.0804 | 0.0049 | 0.0033 | 0.0002 |
| 15.09 to 15.75 | 0.0561 | 0.0513 | 0.0013 | 0.0032 | 0.0003 |
| 15.75 to 16.40 | 0.0702 | 0.0660 | 0.0010 | 0.0023 | 0.0008 |
| 16.40 to 17.06 | 0.0844 | 0.0799 | 0.0018 | 0.0020 | 0.0007 |
| 17.06 to 17.71 | 0.0916 | 0.0860 | 0.0030 | 0.0020 | 0.0006 |
| 17.71 to 18.37 | 0.0771 | 0.0722 | 0.0025 | 0.0018 | 0.0006 |
| 18.37 to 19.03 | 0.0234 | 0.0218 | 0.0005 | 0.0010 | 0.0002 |
| 19.03 to 19.68 | 0.0238 | 0.0221 | 0.0012 | 0.0004 | 0.0001 |

#### Heat capacity and entropy

With x = hν/kT, a mode adds k·x²eˣ/(eˣ − 1)² to the heat capacity, k[x/(eˣ − 1) − ln(1 − e⁻ˣ)] to the entropy, and hν/2 + kT ln(1 − e⁻ˣ) to the free energy. These are averaged over the mesh, and given per atom. The mean square frequency is 108.02 THz², which corresponds to a Debye temperature of (h/k)·√(5⟨ν²⟩/3) = 644 K.

| T (K) | Free energy (meV) | Energy (meV) | Entropy (k) | Cv (k) | Cv (J/(g K)) |
| --- | --- | --- | --- | --- | --- |
| 0 | 57.13 | 57.13 | 0.0000 | 0.0000 | 0.0000 |
| 30 | 57.10 | 57.24 | 0.0553 | 0.1572 | 0.0191 |
| 40 | 57.02 | 57.43 | 0.1183 | 0.2889 | 0.0351 |
| 50 | 56.89 | 57.74 | 0.1974 | 0.4257 | 0.0517 |
| 75 | 56.21 | 59.02 | 0.4338 | 0.7604 | 0.0923 |
| 100 | 55.00 | 61.00 | 0.6965 | 1.0771 | 0.1307 |
| 125 | 53.21 | 63.64 | 0.9684 | 1.3651 | 0.1657 |
| 150 | 50.83 | 66.86 | 1.2401 | 1.6161 | 0.1961 |
| 200 | 44.35 | 74.71 | 1.7616 | 2.0040 | 0.2432 |
| 250 | 35.71 | 83.95 | 2.2390 | 2.2677 | 0.2752 |
| 300 | 25.12 | 94.13 | 2.6693 | 2.4468 | 0.2969 |
| 350 | 12.77 | 104.95 | 3.0563 | 2.5708 | 0.3120 |
| 400 | −1.16 | 116.23 | 3.4057 | 2.6590 | 0.3227 |
| 450 | −16.53 | 127.83 | 3.7228 | 2.7234 | 0.3305 |
| 500 | −33.20 | 139.68 | 4.0123 | 2.7717 | 0.3363 |
| 600 | −70.04 | 163.87 | 4.5240 | 2.8373 | 0.3443 |
| 700 | −110.97 | 188.51 | 4.9647 | 2.8786 | 0.3493 |
| 800 | −155.45 | 213.44 | 5.3510 | 2.9061 | 0.3526 |
| 900 | −203.07 | 238.57 | 5.6944 | 2.9253 | 0.3550 |
| 1000 | −253.49 | 263.84 | 6.0034 | 2.9392 | 0.3567 |

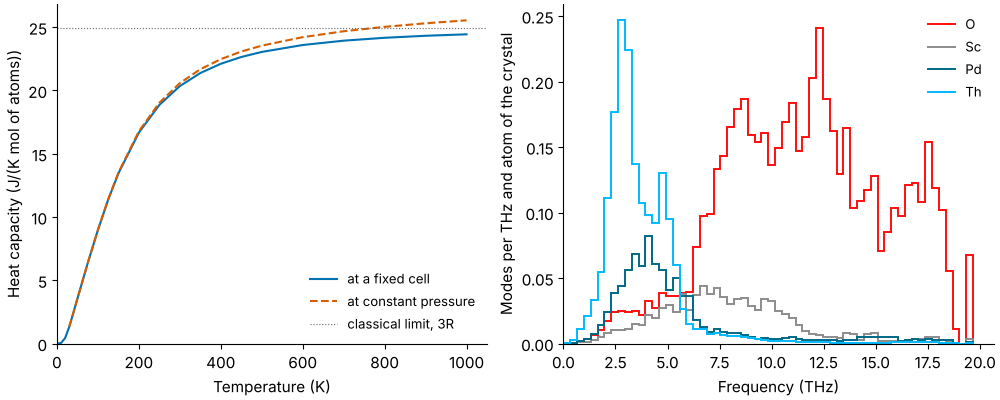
The lattice's heat capacity in S3 (left), and the density of the phonons from which it comes, divided among the elements by their shares of each mode's kinetic energy (right).

#### Stiffness

The cell was strained by ±0.6% in each of the six Voigt directions, with shears as engineering strains, and its atoms were relaxed each time. x, y and z are the Cartesian axes in which the conventional cell's unit vectors are a = (1.000, 0.000, 0.000), b = (−0.002, 1.000, 0.000), c = (−0.122, −0.019, 0.992). Stresses are in GPa, and positive in tension.

| Strain | xx | yy | zz | yz | xz | xy | Energy (meV/atom) | Largest shift (Å) |
| --- | --- | --- | --- | --- | --- | --- | --- | --- |
| +xx | 1.372 | 0.535 | 0.678 | 0.013 | −0.035 | −0.029 | 0.366 | 0.010 |
| −xx | −1.435 | −0.565 | −0.696 | −0.013 | 0.038 | 0.030 | 0.376 | 0.010 |
| +yy | 0.535 | 1.654 | 0.543 | 0.010 | −0.026 | −0.044 | 0.440 | 0.021 |
| −yy | −0.565 | −1.705 | −0.570 | −0.008 | 0.031 | 0.049 | 0.449 | 0.022 |
| +zz | 0.673 | 0.541 | 1.219 | −0.062 | −0.075 | −0.038 | 0.326 | 0.025 |
| −zz | −0.698 | −0.572 | −1.286 | 0.065 | 0.071 | 0.038 | 0.336 | 0.021 |
| +yz | 0.009 | 0.006 | −0.069 | 0.268 | −0.024 | 0.004 | 0.070 | 0.022 |
| −yz | −0.015 | −0.013 | 0.059 | −0.268 | 0.025 | 0.001 | 0.070 | 0.021 |
| +xz | −0.036 | −0.030 | −0.075 | −0.024 | 0.447 | −0.007 | 0.118 | 0.012 |
| −xz | 0.036 | 0.027 | 0.072 | 0.025 | −0.447 | 0.008 | 0.118 | 0.012 |
| +xy | −0.031 | −0.048 | −0.038 | −0.002 | −0.006 | 0.301 | 0.079 | 0.024 |
| −xy | 0.027 | 0.045 | 0.037 | −0.004 | 0.009 | −0.301 | 0.079 | 0.024 |

Each column of the stiffness is the difference between two such stresses over 0.012. So C₁₁ = (1.372 − (−1.435))/0.012 = 234.0 GPa. Making the matrix symmetric and giving it the relaxed structure's symmetry changes no entry by more than 0.2 GPa.

| C (GPa) | xx | yy | zz | yz | xz | xy |
| --- | --- | --- | --- | --- | --- | --- |
| xx | 234.0 | 91.7 | 114.4 | 2.1 | −6.0 | −4.9 |
| yy | 91.7 | 279.9 | 92.8 | 1.6 | −4.7 | −7.7 |
| zz | 114.4 | 92.8 | 208.7 | −10.6 | −12.2 | −6.3 |
| yz | 2.1 | 1.6 | −10.6 | 44.7 | −4.1 | 0.3 |
| xz | −6.0 | −4.7 | −12.2 | −4.1 | 74.5 | −1.3 |
| xy | −4.9 | −7.7 | −6.3 | 0.3 | −1.3 | 50.2 |

Its least eigenvalue is 42.2 GPa, so it resists every strain. Its inverse is the compliance S, and one over the sum of S's upper left nine entries is the static bulk modulus under even pressure, 143.8 GPa.

#### Grüneisen parameters

The force constants were calculated again in each of the twelve strained cells. A mode with eigenvector e and angular frequency ω then has γᵢ = −⟨e|∂D/∂εᵢ|e⟩/(2ω²) = −∂ln ω/∂εᵢ, where D is the dynamical matrix, and its volume parameter is the mean of γ along x, y and z. The optical modes at Γ are these. Modes within 0.005 THz share their mean. No separate long-range electric term is added to the phonons, so the splitting of longitudinal from transverse optical modes is missing at Γ and rough near it.

| Mode | THz | Mostly | γ xx | γ yy | γ zz | γ volume |
| --- | --- | --- | --- | --- | --- | --- |
| 4 | 1.53 | Th 43% | 0.46 | 0.96 | 2.54 | 1.32 |
| 5 | 1.85 | Th 70% | 2.70 | 2.72 | 4.45 | 3.29 |
| 6 | 1.94 | Th 45% | 0.16 | 0.98 | 0.33 | 0.49 |
| 7 | 2.02 | Th 68% | 0.87 | 1.72 | 0.86 | 1.15 |
| 8 | 2.10 | Th 76% | 1.00 | 1.25 | 0.47 | 0.91 |
| 9 | 2.22 | Th 57% | 1.14 | 1.67 | 1.10 | 1.30 |
| 10 | 2.28 | Th 89% | 1.47 | 1.74 | 1.04 | 1.42 |
| 11 | 2.38 | Th 89% | 1.19 | 2.14 | 2.35 | 1.89 |
| 12 | 2.51 | Th 82% | 0.67 | 0.74 | 1.13 | 0.85 |
| 13 | 2.55 | Th 92% | 1.43 | 1.64 | 0.82 | 1.29 |
| 14 | 2.62 | Th 95% | 1.71 | 1.84 | 0.48 | 1.34 |
| 15 | 2.64 | Th 92% | 0.92 | 1.19 | 2.19 | 1.44 |
| 16 | 2.80 | Th 64% | 0.89 | 1.71 | 0.49 | 1.03 |
| 17 | 2.91 | Th 68% | 1.04 | 1.75 | 1.11 | 1.30 |
| 18 | 3.10 | Pd 60% | 0.79 | 1.24 | 0.90 | 0.98 |
| 19 | 3.14 | Th 95% | 2.46 | 3.01 | 1.57 | 2.35 |
| 20 | 3.19 | Th 87% | 1.20 | 2.41 | 2.83 | 2.15 |
| 21 | 3.35 | Th 43% | 0.66 | 1.20 | 2.04 | 1.30 |
| 22 | 3.39 | Th 42% | 0.96 | 1.11 | 1.18 | 1.08 |
| 23 | 3.47 | Th 55% | 1.51 | 1.85 | 1.70 | 1.69 |
| 24 | 3.74 | Th 60% | 0.89 | 1.86 | 1.68 | 1.47 |
| 25 | 3.84 | Th 55% | 0.94 | 1.49 | 1.62 | 1.35 |
| 26 | 3.96 | Th 80% | 0.60 | 2.21 | 2.44 | 1.75 |
| 27 | 4.10 | Pd 47% | 0.85 | 0.98 | 1.12 | 0.99 |
| 28 | 4.18 | Sc 28% | 1.02 | 1.14 | 1.07 | 1.08 |
| 29 | 4.31 | Pd 58% | 1.52 | 1.70 | 1.37 | 1.53 |
| 30 | 4.51 | Th 49% | 0.87 | 1.59 | 2.11 | 1.52 |
| 31 | 4.60 | Th 46% | 1.34 | 2.09 | 1.54 | 1.66 |
| 32 | 4.70 | Th 46% | 1.22 | 1.99 | 2.21 | 1.80 |
| 33 | 4.74 | Th 59% | 1.04 | 1.98 | 2.07 | 1.70 |
| 34 | 4.78 | Th 55% | 0.82 | 1.59 | 1.24 | 1.22 |
| 35 | 4.91 | Pd 36% | 0.93 | 1.29 | 0.93 | 1.05 |
| 36 | 5.14 | Sc 37% | 1.34 | 2.69 | 1.45 | 1.83 |
| 37 | 5.30 | Pd 52% | 0.85 | 1.15 | 0.61 | 0.87 |
| 38 | 5.42 | Pd 63% | 0.57 | 1.08 | 1.01 | 0.89 |
| 39 | 5.58 | Th 51% | 0.81 | 1.92 | 1.75 | 1.49 |
| 40 | 5.66 | O 35% | 0.80 | 1.03 | 1.01 | 0.94 |
| 41 | 5.86 | Sc 34% | 1.56 | 1.86 | 1.24 | 1.55 |
| 42 | 6.16 | O 59% | 1.94 | 2.06 | 1.16 | 1.72 |
| 43 | 6.16 | Pd 63% | 1.94 | 2.06 | 1.16 | 1.72 |
| 44 | 6.26 | O 42% | 3.28 | 3.06 | 0.89 | 2.41 |
| 45 | 6.38 | O 46% | 2.14 | 2.80 | 0.79 | 1.91 |
| 46 | 6.65 | O 45% | 1.67 | 2.89 | 1.35 | 1.97 |
| 47 | 6.85 | Sc 42% | 1.31 | 2.32 | 1.74 | 1.79 |
| 48 | 7.11 | Sc 42% | 1.32 | 1.70 | 2.31 | 1.77 |
| 49 | 7.25 | O 79% | 3.33 | 3.19 | 1.00 | 2.51 |
| 50 | 7.30 | O 69% | 1.57 | 1.67 | 1.51 | 1.58 |
| 51 | 7.41 | O 81% | 2.23 | 2.03 | 1.44 | 1.90 |
| 52 | 7.54 | O 60% | 2.34 | 2.55 | 1.66 | 2.18 |
| 53 | 7.63 | O 87% | 2.36 | 2.43 | 1.96 | 2.25 |
| 54 | 7.67 | O 70% | 1.60 | 1.95 | 2.35 | 1.97 |
| 55 | 7.97 | O 79% | 2.05 | 1.57 | 1.49 | 1.70 |
| 56 | 8.30 | O 78% | 1.69 | 1.93 | 2.46 | 2.03 |
| 57 | 8.37 | O 82% | 3.09 | 1.71 | 1.49 | 2.10 |
| 58 | 8.46 | O 81% | 2.54 | 2.01 | 1.53 | 2.02 |
| 59 | 8.48 | O 79% | 1.69 | 1.94 | 1.63 | 1.75 |
| 60 | 8.64 | O 71% | 1.85 | 1.93 | 1.73 | 1.84 |
| 61 | 8.70 | O 83% | 1.58 | 2.10 | 2.32 | 2.00 |
| 62 | 8.79 | O 87% | 2.49 | 1.70 | 0.90 | 1.70 |
| 63 | 8.90 | O 90% | 2.76 | 2.08 | 1.38 | 2.07 |
| 64 | 9.10 | O 88% | 1.73 | 1.74 | 1.80 | 1.76 |
| 65 | 9.25 | O 84% | 1.88 | 1.58 | 1.55 | 1.67 |
| 66 | 9.35 | O 87% | 2.27 | 1.38 | 1.50 | 1.71 |
| 67 | 9.50 | O 76% | 1.74 | 1.89 | 1.87 | 1.83 |
| 68 | 9.53 | O 88% | 1.38 | 1.98 | 2.08 | 1.81 |
| 69 | 9.80 | O 84% | 2.37 | 1.49 | 1.51 | 1.79 |
| 70 | 9.88 | O 76% | 1.90 | 1.60 | 1.76 | 1.75 |
| 71 | 10.08 | O 88% | 2.13 | 1.08 | 1.27 | 1.50 |
| 72 | 10.16 | O 76% | 1.31 | 1.82 | 1.59 | 1.57 |
| 73 | 10.23 | O 84% | 1.26 | 2.03 | 1.99 | 1.76 |
| 74 | 10.47 | O 93% | 2.16 | 1.48 | 0.83 | 1.49 |
| 75 | 10.61 | O 95% | 1.86 | 1.54 | 1.28 | 1.56 |
| 76 | 10.75 | O 89% | 1.29 | 1.80 | 1.81 | 1.64 |
| 77 | 10.88 | O 93% | 1.66 | 1.76 | 1.11 | 1.51 |
| 78 | 10.92 | O 92% | 1.65 | 1.60 | 1.50 | 1.58 |
| 79 | 10.97 | O 91% | 1.88 | 1.18 | 1.15 | 1.40 |
| 80 | 11.16 | O 86% | 1.71 | 1.75 | 1.00 | 1.48 |
| 81 | 11.30 | O 94% | 1.31 | 2.34 | 1.08 | 1.58 |
| 82 | 11.35 | O 79% | 1.37 | 1.58 | 1.86 | 1.61 |
| 83 | 11.39 | O 93% | 2.07 | 1.44 | 1.27 | 1.60 |
| 84 | 11.48 | O 95% | 1.76 | 1.33 | 1.20 | 1.43 |
| 85 | 11.75 | O 94% | 1.49 | 1.59 | 1.30 | 1.46 |
| 86 | 11.90 | O 97% | 1.69 | 0.73 | 1.21 | 1.21 |
| 87 | 11.94 | O 93% | 1.41 | 1.28 | 1.02 | 1.24 |
| 88 | 12.07 | O 92% | 1.86 | 0.80 | 1.27 | 1.31 |
| 89 | 12.18 | O 97% | 1.69 | 0.81 | 1.41 | 1.30 |
| 90 | 12.22 | O 97% | 1.98 | 0.73 | 1.14 | 1.28 |
| 91 | 12.26 | O 94% | 1.59 | 0.97 | 1.29 | 1.28 |
| 92 | 12.40 | O 98% | 1.31 | 1.10 | 1.45 | 1.29 |
| 93 | 12.59 | O 98% | 1.01 | 1.14 | 1.20 | 1.12 |
| 94 | 12.72 | O 98% | 1.41 | 0.89 | 1.05 | 1.12 |
| 95 | 12.74 | O 94% | 1.38 | 0.99 | 1.56 | 1.31 |
| 96 | 12.91 | O 96% | 1.23 | 0.94 | 1.40 | 1.19 |
| 97 | 13.03 | O 94% | 1.60 | 0.89 | 1.31 | 1.27 |
| 98 | 13.30 | O 93% | 0.95 | 1.40 | 1.36 | 1.23 |
| 99 | 13.45 | O 92% | 1.14 | 2.04 | 2.08 | 1.75 |
| 100 | 13.62 | O 93% | 1.01 | 1.61 | 1.12 | 1.24 |
| 101 | 13.79 | O 98% | 0.67 | 2.62 | 0.69 | 1.33 |
| 102 | 13.84 | O 86% | 0.90 | 1.16 | 1.73 | 1.27 |
| 103 | 13.97 | O 94% | 2.23 | 1.24 | 1.55 | 1.67 |
| 104 | 14.03 | O 90% | 1.35 | 1.32 | 1.84 | 1.50 |
| 105 | 14.25 | O 92% | 1.71 | 1.34 | 1.46 | 1.50 |
| 106 | 14.36 | O 92% | 1.52 | 1.48 | 1.60 | 1.53 |
| 107 | 14.84 | O 94% | 0.95 | 1.72 | 1.56 | 1.41 |
| 108 | 15.03 | O 94% | 1.25 | 0.95 | 1.73 | 1.31 |
| 109 | 15.18 | O 98% | 2.20 | 0.45 | 1.18 | 1.28 |
| 110 | 15.33 | O 91% | 1.80 | 1.85 | 1.80 | 1.81 |
| 111 | 15.56 | O 95% | 1.02 | 1.99 | 1.50 | 1.50 |
| 112 | 15.71 | O 97% | 0.86 | 1.44 | 0.92 | 1.08 |
| 113 | 15.82 | O 89% | 1.97 | 1.54 | 1.61 | 1.71 |
| 114 | 16.03 | O 95% | 0.65 | 1.60 | 0.84 | 1.03 |
| 115 | 16.26 | O 91% | 0.77 | 1.34 | 1.13 | 1.08 |
| 116 | 16.45 | O 93% | 1.77 | 1.37 | 1.24 | 1.46 |
| 117 | 16.63 | O 93% | 0.91 | 1.64 | 1.17 | 1.24 |
| 118 | 16.85 | O 94% | 0.98 | 1.62 | 1.32 | 1.30 |
| 119 | 17.18 | O 94% | 0.75 | 1.47 | 0.94 | 1.05 |
| 120 | 17.47 | O 96% | 0.92 | 1.78 | 1.03 | 1.24 |
| 121 | 17.62 | O 92% | 0.79 | 1.32 | 1.13 | 1.08 |
| 122 | 17.87 | O 87% | 0.79 | 1.48 | 1.39 | 1.22 |
| 123 | 18.08 | O 92% | 1.07 | 1.54 | 1.38 | 1.33 |
| 124 | 18.34 | O 91% | 1.09 | 1.44 | 1.43 | 1.32 |
| 125 | 18.46 | O 91% | 1.08 | 1.60 | 1.26 | 1.31 |
| 126 | 19.68 | O 91% | 0.98 | 1.39 | 0.70 | 1.02 |

Over the whole mesh, with the branches numbered by frequency at each wave vector:

| Branch | Range (THz) | Mean γ | Its standard deviation | Heat capacity at 300 K (k) | Mostly |
| --- | --- | --- | --- | --- | --- |
| 1 | 0.31 to 2.23 | 2.18 | 0.85 | 0.994 | Th 76% |
| 2 | 0.43 to 2.52 | 0.78 | 0.51 | 0.993 | Th 67% |
| 3 | 0.71 to 2.57 | 1.14 | 0.54 | 0.991 | Th 68% |
| 4 | 1.37 to 2.66 | 1.14 | 0.50 | 0.990 | Th 66% |
| 5 | 1.62 to 2.73 | 1.12 | 0.43 | 0.989 | Th 67% |
| 6 | 1.76 to 2.80 | 1.05 | 0.35 | 0.988 | Th 66% |
| 7 | 1.94 to 2.84 | 1.26 | 0.27 | 0.987 | Th 68% |
| 8 | 2.04 to 2.91 | 1.26 | 0.25 | 0.986 | Th 68% |
| 9 | 2.18 to 2.95 | 1.41 | 0.24 | 0.985 | Th 69% |
| 10 | 2.28 to 3.03 | 1.48 | 0.28 | 0.984 | Th 75% |
| 11 | 2.34 to 3.13 | 1.56 | 0.26 | 0.984 | Th 77% |
| 12 | 2.48 to 3.17 | 1.62 | 0.29 | 0.983 | Th 79% |
| 13 | 2.56 to 3.22 | 1.66 | 0.21 | 0.982 | Th 77% |
| 14 | 2.62 to 3.24 | 1.58 | 0.19 | 0.981 | Th 76% |
| 15 | 2.66 to 3.32 | 1.53 | 0.23 | 0.980 | Th 70% |
| 16 | 2.70 to 3.40 | 1.54 | 0.28 | 0.979 | Th 66% |
| 17 | 2.83 to 3.49 | 1.47 | 0.24 | 0.978 | Th 61% |
| 18 | 2.99 to 3.61 | 1.52 | 0.24 | 0.976 | Th 57% |
| 19 | 3.07 to 3.76 | 1.56 | 0.25 | 0.975 | Th 61% |
| 20 | 3.12 to 3.84 | 1.53 | 0.22 | 0.974 | Th 59% |
| 21 | 3.20 to 3.90 | 1.52 | 0.17 | 0.973 | Th 58% |
| 22 | 3.32 to 3.98 | 1.48 | 0.22 | 0.971 | Th 53% |
| 23 | 3.39 to 4.09 | 1.54 | 0.24 | 0.970 | Th 52% |
| 24 | 3.49 to 4.18 | 1.45 | 0.28 | 0.968 | Th 42% |
| 25 | 3.67 to 4.27 | 1.37 | 0.27 | 0.965 | Th 46% |
| 26 | 3.79 to 4.41 | 1.53 | 0.28 | 0.963 | Th 49% |
| 27 | 3.96 to 4.57 | 1.50 | 0.24 | 0.961 | Th 45% |
| 28 | 4.03 to 4.64 | 1.57 | 0.33 | 0.960 | Th 47% |
| 29 | 4.17 to 4.76 | 1.61 | 0.26 | 0.958 | Th 47% |
| 30 | 4.23 to 4.92 | 1.73 | 0.32 | 0.956 | Th 51% |
| 31 | 4.41 to 4.97 | 1.75 | 0.34 | 0.954 | Th 53% |
| 32 | 4.62 to 5.07 | 1.80 | 0.31 | 0.952 | Th 54% |
| 33 | 4.73 to 5.15 | 1.62 | 0.25 | 0.951 | Th 50% |
| 34 | 4.78 to 5.25 | 1.38 | 0.27 | 0.948 | Th 43% |
| 35 | 4.92 to 5.40 | 1.39 | 0.16 | 0.946 | Th 48% |
| 36 | 5.04 to 5.52 | 1.31 | 0.19 | 0.943 | Th 40% |
| 37 | 5.21 to 5.67 | 1.34 | 0.18 | 0.940 | Th 34% |
| 38 | 5.33 to 5.79 | 1.20 | 0.16 | 0.938 | Pd 33% |
| 39 | 5.49 to 5.83 | 1.35 | 0.20 | 0.934 | Sc 31% |
| 40 | 5.63 to 5.99 | 1.19 | 0.16 | 0.930 | Pd 35% |
| 41 | 5.79 to 6.49 | 1.80 | 0.60 | 0.924 | O 46% |
| 42 | 6.05 to 6.60 | 1.96 | 0.39 | 0.920 | O 43% |
| 43 | 6.17 to 6.69 | 2.08 | 0.36 | 0.916 | O 52% |
| 44 | 6.25 to 6.82 | 2.19 | 0.23 | 0.912 | O 54% |
| 45 | 6.40 to 6.92 | 2.22 | 0.27 | 0.909 | O 57% |
| 46 | 6.58 to 7.05 | 2.18 | 0.29 | 0.905 | O 64% |
| 47 | 6.86 to 7.26 | 2.04 | 0.20 | 0.900 | O 62% |
| 48 | 7.00 to 7.36 | 2.02 | 0.22 | 0.896 | O 64% |
| 49 | 7.12 to 7.49 | 2.13 | 0.22 | 0.893 | O 70% |
| 50 | 7.32 to 7.60 | 1.98 | 0.22 | 0.889 | O 67% |
| 51 | 7.43 to 7.73 | 1.99 | 0.20 | 0.886 | O 72% |
| 52 | 7.52 to 7.86 | 1.96 | 0.24 | 0.883 | O 72% |
| 53 | 7.62 to 8.05 | 2.02 | 0.21 | 0.879 | O 77% |
| 54 | 7.73 to 8.12 | 2.00 | 0.19 | 0.876 | O 78% |
| 55 | 7.90 to 8.24 | 1.94 | 0.27 | 0.873 | O 78% |
| 56 | 7.99 to 8.36 | 1.91 | 0.23 | 0.869 | O 79% |
| 57 | 8.08 to 8.42 | 1.91 | 0.22 | 0.866 | O 81% |
| 58 | 8.21 to 8.55 | 1.90 | 0.14 | 0.863 | O 77% |
| 59 | 8.32 to 8.63 | 1.85 | 0.14 | 0.860 | O 78% |
| 60 | 8.44 to 8.74 | 1.85 | 0.13 | 0.857 | O 80% |
| 61 | 8.56 to 8.84 | 1.86 | 0.11 | 0.854 | O 80% |
| 62 | 8.68 to 8.96 | 1.81 | 0.12 | 0.851 | O 80% |
| 63 | 8.80 to 9.04 | 1.77 | 0.13 | 0.847 | O 81% |
| 64 | 8.89 to 9.17 | 1.70 | 0.10 | 0.844 | O 81% |
| 65 | 8.96 to 9.34 | 1.67 | 0.10 | 0.840 | O 82% |
| 66 | 9.06 to 9.50 | 1.67 | 0.13 | 0.836 | O 81% |
| 67 | 9.20 to 9.65 | 1.67 | 0.13 | 0.831 | O 82% |
| 68 | 9.27 to 9.73 | 1.61 | 0.14 | 0.828 | O 82% |
| 69 | 9.39 to 9.86 | 1.60 | 0.13 | 0.824 | O 81% |
| 70 | 9.51 to 9.97 | 1.58 | 0.15 | 0.820 | O 78% |
| 71 | 9.65 to 10.11 | 1.57 | 0.12 | 0.816 | O 79% |
| 72 | 9.76 to 10.25 | 1.54 | 0.12 | 0.811 | O 78% |
| 73 | 9.88 to 10.38 | 1.47 | 0.11 | 0.807 | O 81% |
| 74 | 10.02 to 10.48 | 1.48 | 0.09 | 0.802 | O 83% |
| 75 | 10.15 to 10.60 | 1.49 | 0.10 | 0.798 | O 84% |
| 76 | 10.25 to 10.78 | 1.50 | 0.09 | 0.794 | O 84% |
| 77 | 10.47 to 10.89 | 1.46 | 0.08 | 0.789 | O 86% |
| 78 | 10.58 to 11.01 | 1.42 | 0.09 | 0.785 | O 84% |
| 79 | 10.70 to 11.08 | 1.39 | 0.11 | 0.781 | O 86% |
| 80 | 10.77 to 11.24 | 1.38 | 0.15 | 0.778 | O 87% |
| 81 | 10.94 to 11.38 | 1.37 | 0.13 | 0.773 | O 87% |
| 82 | 11.05 to 11.49 | 1.33 | 0.09 | 0.769 | O 88% |
| 83 | 11.21 to 11.67 | 1.36 | 0.09 | 0.764 | O 89% |
| 84 | 11.39 to 11.83 | 1.36 | 0.10 | 0.758 | O 92% |
| 85 | 11.49 to 11.97 | 1.36 | 0.10 | 0.753 | O 93% |
| 86 | 11.60 to 12.04 | 1.34 | 0.11 | 0.749 | O 93% |
| 87 | 11.73 to 12.14 | 1.32 | 0.09 | 0.745 | O 94% |
| 88 | 11.86 to 12.19 | 1.32 | 0.07 | 0.741 | O 95% |
| 89 | 11.93 to 12.27 | 1.31 | 0.06 | 0.737 | O 96% |
| 90 | 12.04 to 12.41 | 1.33 | 0.08 | 0.734 | O 96% |
| 91 | 12.15 to 12.50 | 1.31 | 0.09 | 0.730 | O 96% |
| 92 | 12.24 to 12.62 | 1.32 | 0.09 | 0.727 | O 96% |
| 93 | 12.30 to 12.70 | 1.32 | 0.13 | 0.723 | O 96% |
| 94 | 12.42 to 12.82 | 1.36 | 0.11 | 0.719 | O 95% |
| 95 | 12.60 to 13.01 | 1.30 | 0.08 | 0.713 | O 96% |
| 96 | 12.71 to 13.11 | 1.32 | 0.08 | 0.708 | O 95% |
| 97 | 12.94 to 13.21 | 1.38 | 0.10 | 0.703 | O 94% |
| 98 | 13.02 to 13.42 | 1.31 | 0.10 | 0.697 | O 95% |
| 99 | 13.23 to 13.58 | 1.39 | 0.13 | 0.690 | O 95% |
| 100 | 13.34 to 13.67 | 1.37 | 0.09 | 0.686 | O 93% |
| 101 | 13.51 to 13.79 | 1.34 | 0.10 | 0.681 | O 94% |
| 102 | 13.67 to 13.94 | 1.31 | 0.12 | 0.676 | O 91% |
| 103 | 13.87 to 14.26 | 1.31 | 0.13 | 0.667 | O 93% |
| 104 | 14.00 to 14.47 | 1.39 | 0.08 | 0.659 | O 92% |
| 105 | 14.23 to 14.57 | 1.31 | 0.07 | 0.653 | O 90% |
| 106 | 14.37 to 14.74 | 1.44 | 0.19 | 0.646 | O 91% |
| 107 | 14.67 to 14.91 | 1.38 | 0.10 | 0.639 | O 91% |
| 108 | 14.85 to 15.03 | 1.46 | 0.09 | 0.634 | O 90% |
| 109 | 15.05 to 15.29 | 1.78 | 0.24 | 0.625 | O 91% |
| 110 | 15.32 to 15.77 | 1.69 | 0.13 | 0.613 | O 91% |
| 111 | 15.49 to 15.96 | 1.55 | 0.20 | 0.604 | O 93% |
| 112 | 15.64 to 16.21 | 1.20 | 0.13 | 0.595 | O 94% |
| 113 | 15.74 to 16.50 | 1.15 | 0.15 | 0.588 | O 95% |
| 114 | 15.84 to 16.67 | 1.20 | 0.16 | 0.582 | O 96% |
| 115 | 16.24 to 16.88 | 1.37 | 0.12 | 0.573 | O 93% |
| 116 | 16.45 to 17.04 | 1.21 | 0.15 | 0.565 | O 95% |
| 117 | 16.65 to 17.21 | 1.23 | 0.10 | 0.560 | O 94% |
| 118 | 16.84 to 17.38 | 1.19 | 0.11 | 0.554 | O 94% |
| 119 | 17.08 to 17.47 | 1.20 | 0.16 | 0.547 | O 94% |
| 120 | 17.41 to 17.63 | 1.27 | 0.11 | 0.540 | O 94% |
| 121 | 17.60 to 17.81 | 1.05 | 0.20 | 0.534 | O 94% |
| 122 | 17.71 to 18.01 | 1.22 | 0.13 | 0.528 | O 94% |
| 123 | 17.88 to 18.14 | 1.24 | 0.12 | 0.522 | O 93% |
| 124 | 18.11 to 18.34 | 1.22 | 0.23 | 0.515 | O 94% |
| 125 | 18.33 to 18.86 | 1.42 | 0.09 | 0.503 | O 93% |
| 126 | 19.38 to 19.68 | 1.14 | 0.08 | 0.469 | O 93% |

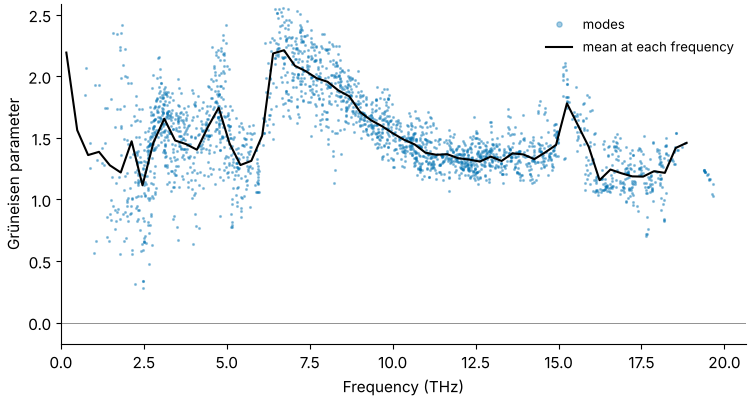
The volume Grüneisen parameters of 2,500 modes of S3 picked at random from the mesh, of which 6 lie outside the plot. A positive one softens as the crystal swells. Modes with a negative one hold 0.1% of the heat capacity at 300 K.

#### Expansion to first order

Warming at a fixed cell builds up a thermal pressure, positive in compression, whose slope with temperature is Σ c·γᵢ/V over the modes, where c is a mode's heat capacity. Letting the cell yield turns that into α = S·Σ c·γ/V. At 300 K, Cv = 2.4468 k per atom and V = 14.135 Å³ per atom, so Cv/V = 2.3898 MPa/K.

| Direction | γ, weighted by heat capacity | Thermal pressure's slope (MPa/K) | α (10⁻⁶/K) |
| --- | --- | --- | --- |
| xx | 1.562 | 3.734 | 9.18 |
| yy | 1.659 | 3.966 | 8.97 |
| zz | 1.375 | 3.286 | 6.68 |
| yz | −0.022 | −0.052 | −0.41 |
| xz | −0.109 | −0.261 | −1.10 |
| xy | −0.035 | −0.084 | 1.40 |

The first three add up to a volume coefficient of 24.8×10⁻⁶/K, and the shears are engineering strains. The tensor's principal values are 6.6, 8.4, 9.9×10⁻⁶/K. Zero-point motion alone swells the static cell by 0.64% in volume. The heat capacity at constant pressure adds T·V·α·C·α, which is 0.0283 k per atom at 300 K.

| T (K) | γ = αBV/Cv | α along a (10⁻⁶/K) | along b | along c | α volume | Volume over the static one (%) | Cp (J/(K mol of atoms)) |
| --- | --- | --- | --- | --- | --- | --- | --- |
| 30 | 1.409 | 0.36 | 0.40 | 0.70 | 1.50 | 0.643 | 1.307 |
| 40 | 1.429 | 0.77 | 0.86 | 1.12 | 2.80 | 0.646 | 2.402 |
| 50 | 1.450 | 1.28 | 1.38 | 1.48 | 4.19 | 0.649 | 3.540 |
| 75 | 1.495 | 2.73 | 2.74 | 2.23 | 7.72 | 0.664 | 6.328 |
| 100 | 1.517 | 4.14 | 4.01 | 2.96 | 11.10 | 0.688 | 8.971 |
| 125 | 1.522 | 5.33 | 5.12 | 3.70 | 14.11 | 0.719 | 11.382 |
| 150 | 1.519 | 6.30 | 6.05 | 4.40 | 16.68 | 0.758 | 13.490 |
| 200 | 1.509 | 7.70 | 7.44 | 5.53 | 20.54 | 0.851 | 16.769 |
| 250 | 1.500 | 8.60 | 8.35 | 6.32 | 23.11 | 0.961 | 19.024 |
| 300 | 1.494 | 9.18 | 8.96 | 6.87 | 24.83 | 1.081 | 20.578 |
| 350 | 1.490 | 9.58 | 9.38 | 7.25 | 26.01 | 1.208 | 21.676 |
| 400 | 1.486 | 9.86 | 9.68 | 7.52 | 26.85 | 1.341 | 22.475 |
| 450 | 1.484 | 10.06 | 9.90 | 7.72 | 27.46 | 1.477 | 23.075 |
| 500 | 1.482 | 10.21 | 10.06 | 7.87 | 27.91 | 1.615 | 23.540 |
| 600 | 1.480 | 10.42 | 10.28 | 8.07 | 28.53 | 1.898 | 24.211 |
| 700 | 1.479 | 10.54 | 10.42 | 8.20 | 28.92 | 2.185 | 24.678 |
| 800 | 1.478 | 10.63 | 10.51 | 8.28 | 29.17 | 2.475 | 25.028 |
| 900 | 1.477 | 10.69 | 10.57 | 8.34 | 29.35 | 2.768 | 25.307 |
| 1000 | 1.477 | 10.73 | 10.62 | 8.38 | 29.48 | 3.062 | 25.542 |

Under 30 K the mesh is too coarse for the few modes that count.

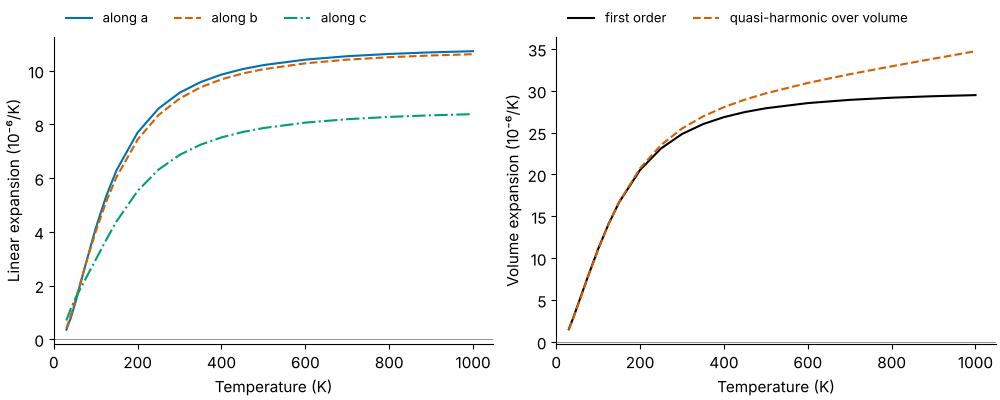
The coefficients of thermal expansion of S3, along the conventional cell's axes to first order (left) and of its volume (right). The quasi-harmonic curve ends where its least free energy leaves the volumes in the fit, or at 1,000 K.

#### The quasi-harmonic approximation over volume

At each of these volumes the cell's shape and the atoms were relaxed in the static potential, and the phonons were calculated again. Energies are in meV per atom, the static one being measured from the static minimum.

| Change (%) | Volume (Å³/atom) | Static energy | Static pressure (GPa) | Lowest mode (THz) | Mean (THz) | Phonons' free energy at 0 K | 300 K | 600 K | 900 K | In the fit |
| --- | --- | --- | --- | --- | --- | --- | --- | --- | --- | --- |
| −3.5 | 13.641 | 8.33 | 5.586 | 0.33 | 9.676 | 60.03 | 29.78 | −61.95 | −191.30 | yes |
| −2.0 | 13.853 | 2.64 | 3.053 | 0.32 | 9.479 | 58.80 | 27.89 | −65.20 | −196.01 | yes |
| −1.0 | 13.994 | 0.65 | 1.482 | 0.32 | 9.342 | 57.95 | 26.49 | −67.65 | −199.58 | yes |
| 0.0 | 14.135 | 0.00 | 0.000 | 0.31 | 9.209 | 57.13 | 25.12 | −70.04 | −203.07 | yes |
| 1.0 | 14.277 | 0.62 | −1.393 | 0.30 | 9.083 | 56.35 | 23.80 | −72.36 | −206.46 | yes |
| 2.0 | 14.418 | 2.43 | −2.694 | 0.30 | 8.960 | 55.58 | 22.48 | −74.69 | −209.85 | yes |
| 3.5 | 14.630 | 7.20 | −4.480 | 0.28 | 8.781 | 54.47 | 20.53 | −78.17 | −214.94 | yes |
| 5.0 | 14.842 | 14.21 | −6.079 | 0.27 | 8.612 | 53.43 | 18.63 | −81.55 | −219.90 | yes |
| 7.0 | 15.125 | 26.64 | −7.974 | 0.27 | 8.401 | 52.11 | 16.20 | −85.93 | −226.33 | yes |
| 9.5 | 15.478 | 46.52 | −9.954 | 0.26 | 8.147 | 50.54 | 12.90 | −91.98 | −235.24 | yes |

The static energy is fitted by a third-order Birch–Murnaghan curve, which gives the calculated pressures within 0.06 GPa, and the phonons' free energy by a parabola, which misses it at 300 K by at most 0.109 meV per atom. Their sum F is least at the equilibrium volume. There B = V·∂²F/∂V², α = (∂s/∂V)/B with s the entropy, and Cp = Cv + T·V·B·α².

| T (K) | Volume (Å³/atom) | B (GPa) | α volume (10⁻⁶/K) | The same to first order | Cp (J/(K mol of atoms)) |
| --- | --- | --- | --- | --- | --- |
| 0 | 14.2230 | 140.5 | 0.0 | 0.0 | 0.000 |
| 50 | 14.2244 | 140.3 | 4.1 | 4.2 | 3.588 |
| 75 | 14.2262 | 140.1 | 7.6 | 7.7 | 6.406 |
| 100 | 14.2295 | 139.7 | 11.0 | 11.1 | 9.071 |
| 125 | 14.2340 | 139.3 | 14.1 | 14.1 | 11.496 |
| 150 | 14.2396 | 138.8 | 16.7 | 16.7 | 13.610 |
| 200 | 14.2529 | 137.8 | 20.7 | 20.5 | 16.887 |
| 250 | 14.2690 | 136.6 | 23.5 | 23.1 | 19.133 |
| 300 | 14.2864 | 135.5 | 25.5 | 24.8 | 20.677 |
| 350 | 14.3053 | 134.3 | 26.9 | 26.0 | 21.765 |
| 400 | 14.3250 | 133.1 | 28.0 | 26.9 | 22.558 |
| 450 | 14.3452 | 131.9 | 28.9 | 27.5 | 23.154 |
| 500 | 14.3664 | 130.6 | 29.7 | 27.9 | 23.618 |
| 600 | 14.4100 | 128.2 | 30.9 | 28.5 | 24.293 |
| 700 | 14.4555 | 125.7 | 32.0 | 28.9 | 24.773 |
| 800 | 14.5023 | 123.1 | 32.9 | 29.2 | 25.145 |
| 900 | 14.5510 | 120.6 | 33.8 | 29.4 | 25.456 |
| 1000 | 14.6006 | 118.0 | 34.7 | 29.5 | 25.730 |

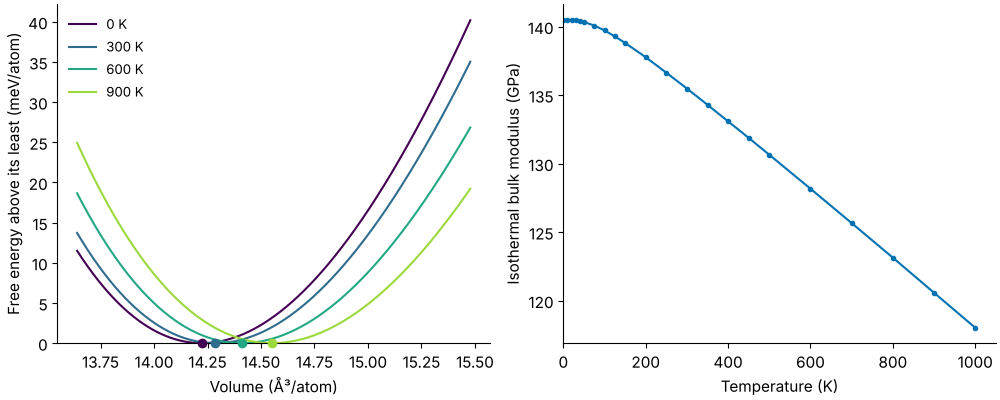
The fitted quasi-harmonic free energy of S3 against volume, each curve measured from its own lowest value, with a dot on each minimum that lies inside the range (left). The bulk modulus is the curvature at the minimum (right).

#### Error bars

The first-order calculation was repeated with a supercell of 168 atoms, a mesh of 12×4×4 and strains of ±1.0%. Its lowest mode is 0.42 THz. At 300 K the two runs give the following.

| Run | α along a (10⁻⁶/K) | along b | along c | α volume | γ = αBV/Cv | Static B (GPa) | Cp (J/(K mol of atoms)) | Entropy (J/(K mol of atoms)) |
| --- | --- | --- | --- | --- | --- | --- | --- | --- |
| Main | 9.18 | 8.96 | 6.87 | 24.83 | 1.49 | 143.79 | 20.58 | 22.19 |
| Repeated | 8.92 | 8.92 | 7.23 | 25.01 | 1.50 | 143.77 | 20.58 | 22.23 |

The fit over volume was repeated without an outer volume.

| Fit | B (GPa) | α volume (10⁻⁶/K) |
| --- | --- | --- |
| All volumes | 135.48 | 25.49 |
| Without the smallest | 136.12 | 25.55 |
| Without the largest | 136.10 | 25.35 |

| Value | Source | Arithmetic | Change |
| --- | --- | --- | --- |
| Volume expansion, first order (10⁻⁶/K) | supercell, mesh and strain | 25.01 − 24.83 | 0.18 |
| Volume expansion, first order (10⁻⁶/K) | the two theories | 25.49 − 24.83 | 0.66 |
| Volume expansion, quasi-harmonic over volume (10⁻⁶/K) | the two theories | 24.83 − 25.49 | −0.66 |
| Volume expansion, quasi-harmonic over volume (10⁻⁶/K) | the fit's range | 25.35 − 25.49 | −0.14 |
| Grüneisen parameter, αBV/Cv | supercell, mesh and strain | 1.50 − 1.49 | 0.01 |
| Grüneisen parameter, αBV/Cv | the two theories | 0.66 × 0.0602, which is BV/Cv in 10⁶ K | 0.04 |
| Cp (J/(K mol of atoms)) | supercell, mesh and strain | 20.58 − 20.58 | 0.00 |
| Cp (J/(K mol of atoms)) | the expansion's bar | 2 × 0.68/24.83 × 0.23, which is Cp − Cv | 0.01 |
| Vibrational entropy (J/(K mol of atoms)) | supercell, mesh and strain | 22.23 − 22.19 | 0.04 |
| Static bulk modulus (GPa) | supercell, mesh and strain | 143.77 − 143.79 | −0.02 |
| Bulk modulus, quasi-harmonic over volume (GPa) | the fit's range | 136.12 − 135.48 | 0.64 |

A value's bar is the root of the sum of the squares of its changes, and at least one in the last place that is printed.

### The polymorph's values

| At 300 K | Value | Error bar | The bar covers |
| --- | --- | --- | --- |
| Volume expansion, first order (10⁻⁶/K) | 24.8 | ±0.7 | supercell, mesh and strain; the two theories |
| Volume expansion, quasi-harmonic over volume (10⁻⁶/K) | 25.5 | ±0.7 | the two theories; the fit's range |
| Grüneisen parameter, αBV/Cv | 1.49 | ±0.04 | supercell, mesh and strain; the two theories |
| Cp (J/(K mol of atoms)) | 20.58 | ±0.01 | supercell, mesh and strain; the expansion's bar |
| Vibrational entropy (J/(K mol of atoms)) | 22.19 | ±0.04 | supercell, mesh and strain |
| Static bulk modulus (GPa) | 143.8 | ±0.1 | supercell, mesh and strain |
| Bulk modulus, quasi-harmonic over volume (GPa) | 135.5 | ±0.6 | the fit's range |
| Cp (J/(g K)) | 0.300 | ±0.001 | supercell, mesh and strain; the expansion's bar |
| Debye temperature of the hot limit, from the mean square frequency (K) | 644 | not calculated | nothing |

The linear expansion of S3 at 300 K, to first order and in 10⁻⁶/K, is:

| Run | Along a | Along b | Along c | Least principal value | Middle | Greatest |
| --- | --- | --- | --- | --- | --- | --- |
| Main | 9.2 | 9.0 | 6.9 | 6.6 | 8.4 | 9.9 |
| Repeated with other settings | 8.9 | 8.9 | 7.2 | 7.1 | 8.0 | 9.9 |

No bar covers anharmonicity beyond the quasi-harmonic level or the functional's error. No separate long-range electric term is added to the phonons, so the splitting of longitudinal from transverse optical modes is missing at Γ and rough near it. Values above room temperature assume that the phase survives.

## Thermal conductivity of the lattice of polymorph S3

The potential here is PET-OMat (pet-omat-s v1.0.0), an open one that learned PBE and covers these elements. It has no spin–orbit coupling, and no bar covers that. Th is given a mass of 232.04, and the heat and damage of radioactive decay are left out.

Phonons carry heat in two ways. Each mode travels as a particle until it is scattered, which gives κ = Σ c·v·v·τ/V from its heat capacity c, group velocity v and lifetime τ. Where branches lie closer together than their widths, heat also passes between them like a wave. That second part, the coherence, comes from the terms of the Green–Kubo formula that join two different branches at one wave vector, each weighted by a Lorentzian of their difference in frequency with the sum of their widths. It is negligible in simple crystals, but its share grows with temperature, and it can dominate in large or soft cells. Both need the modes' widths, and so the cubic part of the energy.

### Polymorph S3

The structure (42 atoms in the primitive cell) is at rest in the potential, and its harmonic constants come from a supercell of 420 atoms.

#### How anharmonic it is

Six supercells were drawn at each temperature from the harmonic phonons' own distribution of displacements, with zero-point motion and without modes under 0.3 THz. The measure is the rms of the force that the harmonic constants miss, over the rms of the whole force. Perturbation theory is taken here to be rough where that passes 0.4.

| T (K) | All atoms | O | Sc | Pd | Th |
| --- | --- | --- | --- | --- | --- |
| 100 | 0.170 | 0.158 | 0.212 | 0.172 | 0.180 |
| 300 | 0.224 | 0.219 | 0.269 | 0.188 | 0.231 |
| 600 | 0.301 | 0.303 | 0.338 | 0.253 | 0.306 |

#### Third-order force constants

Each atom of the primitive cell was moved by ±0.03 Å along each axis, together with each atom within 5.41 Å of it, in a supercell of 168 atoms. That took 69,624 supercells. From the force F on a third atom, Φ = −[F(+,+) − F(+,−) − F(−,+) + F(−,−)]/(4h²), where h is the step. The constants were kept for the 43,356 ordered sets of three atoms, the first in the primitive cell, that all lie within that range of one another. They should not depend on the order of the three, and averaging over the orders changed them by 1.02%. They should also sum to zero over any one atom, since moving the whole crystal costs nothing. The cut-off breaks that rule slightly, and restoring it changed them by 2.17%.

#### Widths

A mode decays into two others, or merges with one, at a rate given by the golden rule, and its width is that rate over 2π. The sum runs over a mesh of 120 wave vectors, of which 62 are distinct, with tetrahedra for the conservation of energy. Natural isotopes add a width that doesn't depend on temperature. Widths here are full widths in THz, and a lifetime is τ = 1/(2π × width). These are the optical modes at Γ. The rule fails for a mode that is wider than its frequency, and overstates the isotopes' width in a flat branch. No separate long-range electric term is added to the phonons, so the splitting of longitudinal from transverse optical modes is missing at Γ and rough near it.

| Mode | THz | Width at 100 K | 300 K | 600 K | From isotopes | Lifetime at 300 K (ps) |
| --- | --- | --- | --- | --- | --- | --- |
| 4 | 1.53 | 0.0065 | 0.0332 | 0.0716 | 0.0000 | 4.79 |
| 5 | 1.85 | 0.0099 | 0.0478 | 0.1021 | 0.0000 | 3.33 |
| 6 | 1.94 | 0.0039 | 0.0196 | 0.0424 | 0.0001 | 8.09 |
| 7 | 2.02 | 0.0080 | 0.0376 | 0.0802 | 0.0000 | 4.23 |
| 8 | 2.10 | 0.0029 | 0.0148 | 0.0322 | 0.0000 | 10.7 |
| 9 | 2.22 | 0.0046 | 0.0224 | 0.0482 | 0.0001 | 7.07 |
| 10 | 2.28 | 0.0057 | 0.0266 | 0.0565 | 0.0000 | 5.99 |
| 11 | 2.38 | 0.0062 | 0.0301 | 0.0648 | 0.0000 | 5.28 |
| 12 | 2.51 | 0.0051 | 0.0270 | 0.0589 | 0.0001 | 5.88 |
| 13 | 2.55 | 0.0048 | 0.0252 | 0.0548 | 0.0000 | 6.30 |
| 14 | 2.62 | 0.0038 | 0.0208 | 0.0454 | 0.0000 | 7.64 |
| 15 | 2.64 | 0.0053 | 0.0284 | 0.0614 | 0.0000 | 5.60 |
| 16 | 2.80 | 0.0054 | 0.0299 | 0.0650 | 0.0002 | 5.29 |
| 17 | 2.91 | 0.0059 | 0.0321 | 0.0698 | 0.0002 | 4.92 |
| 18 | 3.10 | 0.0051 | 0.0279 | 0.0616 | 0.0009 | 5.51 |
| 19 | 3.14 | 0.0072 | 0.0412 | 0.0907 | 0.0000 | 3.87 |
| 20 | 3.19 | 0.0077 | 0.0427 | 0.0935 | 0.0001 | 3.73 |
| 21 | 3.35 | 0.0080 | 0.0413 | 0.0894 | 0.0012 | 3.74 |
| 22 | 3.39 | 0.0143 | 0.0736 | 0.1590 | 0.0008 | 2.14 |
| 23 | 3.47 | 0.0171 | 0.0817 | 0.1741 | 0.0001 | 1.94 |
| 24 | 3.74 | 0.0115 | 0.0580 | 0.1252 | 0.0003 | 2.73 |
| 25 | 3.84 | 0.0130 | 0.0648 | 0.1394 | 0.0005 | 2.44 |
| 26 | 3.96 | 0.0186 | 0.0872 | 0.1863 | 0.0001 | 1.82 |
| 27 | 4.10 | 0.0134 | 0.0658 | 0.1416 | 0.0021 | 2.34 |
| 28 | 4.18 | 0.0130 | 0.0615 | 0.1319 | 0.0011 | 2.54 |
| 29 | 4.31 | 0.0204 | 0.0918 | 0.1953 | 0.0060 | 1.63 |
| 30 | 4.51 | 0.0144 | 0.0664 | 0.1425 | 0.0008 | 2.37 |
| 31 | 4.60 | 0.0266 | 0.1191 | 0.2540 | 0.0006 | 1.33 |
| 32 | 4.70 | 0.0250 | 0.1099 | 0.2340 | 0.0007 | 1.44 |
| 33 | 4.74 | 0.0237 | 0.0986 | 0.2089 | 0.0004 | 1.61 |
| 34 | 4.78 | 0.0209 | 0.0920 | 0.1965 | 0.0006 | 1.72 |
| 35 | 4.91 | 0.0154 | 0.0713 | 0.1529 | 0.0006 | 2.21 |
| 36 | 5.14 | 0.0421 | 0.1682 | 0.3544 | 0.0007 | 0.942 |
| 37 | 5.30 | 0.0266 | 0.1099 | 0.2328 | 0.0032 | 1.41 |
| 38 | 5.42 | 0.0191 | 0.0799 | 0.1696 | 0.0070 | 1.83 |
| 39 | 5.58 | 0.0419 | 0.1594 | 0.3337 | 0.0013 | 0.990 |
| 40 | 5.66 | 0.0263 | 0.1064 | 0.2246 | 0.0020 | 1.47 |
| 41 | 5.86 | 0.0343 | 0.1409 | 0.2990 | 0.0003 | 1.13 |
| 42 | 6.16 | 0.0600 | 0.2508 | 0.5352 | 0.0001 | 0.634 |
| 43 | 6.16 | 0.0164 | 0.0737 | 0.1584 | 0.0040 | 2.05 |
| 44 | 6.26 | 0.0635 | 0.2528 | 0.5352 | 0.0002 | 0.629 |
| 45 | 6.38 | 0.0687 | 0.2643 | 0.5557 | 0.0004 | 0.601 |
| 46 | 6.65 | 0.0548 | 0.2096 | 0.4420 | 0.0002 | 0.759 |
| 47 | 6.85 | 0.0600 | 0.2179 | 0.4561 | 0.0002 | 0.729 |
| 48 | 7.11 | 0.0421 | 0.1702 | 0.3614 | 0.0004 | 0.933 |
| 49 | 7.25 | 0.0723 | 0.2845 | 0.6025 | 0.0010 | 0.557 |
| 50 | 7.30 | 0.0495 | 0.1960 | 0.4152 | 0.0003 | 0.811 |
| 51 | 7.41 | 0.0573 | 0.2275 | 0.4813 | 0.0005 | 0.698 |
| 52 | 7.54 | 0.0876 | 0.3034 | 0.6319 | 0.0004 | 0.524 |
| 53 | 7.63 | 0.0698 | 0.2637 | 0.5583 | 0.0004 | 0.603 |
| 54 | 7.67 | 0.0736 | 0.2836 | 0.6003 | 0.0003 | 0.561 |
| 55 | 7.97 | 0.0541 | 0.2014 | 0.4258 | 0.0005 | 0.788 |
| 56 | 8.30 | 0.0649 | 0.2437 | 0.5138 | 0.0006 | 0.652 |
| 57 | 8.37 | 0.0657 | 0.2387 | 0.5035 | 0.0006 | 0.665 |
| 58 | 8.46 | 0.0681 | 0.2457 | 0.5168 | 0.0007 | 0.646 |
| 59 | 8.48 | 0.0687 | 0.2446 | 0.5131 | 0.0003 | 0.650 |
| 60 | 8.64 | 0.0718 | 0.2534 | 0.5322 | 0.0010 | 0.626 |
| 61 | 8.70 | 0.0584 | 0.2228 | 0.4714 | 0.0002 | 0.714 |
| 62 | 8.79 | 0.1030 | 0.3183 | 0.6544 | 0.0008 | 0.499 |
| 63 | 8.90 | 0.0831 | 0.2768 | 0.5747 | 0.0005 | 0.574 |
| 64 | 9.10 | 0.0700 | 0.2512 | 0.5292 | 0.0009 | 0.631 |
| 65 | 9.25 | 0.0592 | 0.2224 | 0.4728 | 0.0008 | 0.713 |
| 66 | 9.35 | 0.0715 | 0.2614 | 0.5550 | 0.0007 | 0.607 |
| 67 | 9.50 | 0.1025 | 0.3315 | 0.6900 | 0.0005 | 0.479 |
| 68 | 9.53 | 0.0766 | 0.2612 | 0.5451 | 0.0007 | 0.608 |
| 69 | 9.80 | 0.0674 | 0.2396 | 0.5051 | 0.0010 | 0.662 |
| 70 | 9.88 | 0.0879 | 0.2902 | 0.6043 | 0.0007 | 0.547 |
| 71 | 10.08 | 0.0674 | 0.2353 | 0.4956 | 0.0008 | 0.674 |
| 72 | 10.16 | 0.0880 | 0.2707 | 0.5558 | 0.0005 | 0.587 |
| 73 | 10.23 | 0.1288 | 0.3768 | 0.7675 | 0.0006 | 0.422 |
| 74 | 10.47 | 0.0876 | 0.2513 | 0.5098 | 0.0006 | 0.632 |
| 75 | 10.61 | 0.1001 | 0.2730 | 0.5491 | 0.0005 | 0.582 |
| 76 | 10.75 | 0.0918 | 0.2631 | 0.5324 | 0.0010 | 0.603 |
| 77 | 10.88 | 0.1225 | 0.3377 | 0.6812 | 0.0013 | 0.469 |
| 78 | 10.92 | 0.1028 | 0.3114 | 0.6387 | 0.0010 | 0.509 |
| 79 | 10.97 | 0.1005 | 0.2947 | 0.6019 | 0.0007 | 0.539 |
| 80 | 11.16 | 0.1091 | 0.3209 | 0.6560 | 0.0007 | 0.495 |
| 81 | 11.30 | 0.1335 | 0.3682 | 0.7408 | 0.0009 | 0.431 |
| 82 | 11.35 | 0.1254 | 0.3320 | 0.6641 | 0.0005 | 0.479 |
| 83 | 11.39 | 0.1291 | 0.3546 | 0.7146 | 0.0008 | 0.448 |
| 84 | 11.48 | 0.1241 | 0.3278 | 0.6563 | 0.0006 | 0.485 |
| 85 | 11.75 | 0.1251 | 0.3244 | 0.6459 | 0.0010 | 0.489 |
| 86 | 11.90 | 0.1135 | 0.2814 | 0.5556 | 0.0020 | 0.562 |
| 87 | 11.94 | 0.1116 | 0.2769 | 0.5465 | 0.0011 | 0.573 |
| 88 | 12.07 | 0.0933 | 0.2408 | 0.4798 | 0.0014 | 0.657 |
| 89 | 12.18 | 0.1126 | 0.2674 | 0.5238 | 0.0032 | 0.588 |
| 90 | 12.22 | 0.1296 | 0.3077 | 0.6027 | 0.0020 | 0.514 |
| 91 | 12.26 | 0.1176 | 0.2818 | 0.5527 | 0.0014 | 0.562 |
| 92 | 12.40 | 0.1075 | 0.2580 | 0.5063 | 0.0015 | 0.613 |
| 93 | 12.59 | 0.0977 | 0.2309 | 0.4512 | 0.0018 | 0.684 |
| 94 | 12.72 | 0.1088 | 0.2548 | 0.4971 | 0.0014 | 0.621 |
| 95 | 12.74 | 0.1090 | 0.2566 | 0.5018 | 0.0015 | 0.617 |
| 96 | 12.91 | 0.0886 | 0.2103 | 0.4116 | 0.0037 | 0.744 |
| 97 | 13.03 | 0.1225 | 0.2734 | 0.5294 | 0.0009 | 0.580 |
| 98 | 13.30 | 0.1230 | 0.2844 | 0.5538 | 0.0023 | 0.555 |
| 99 | 13.45 | 0.1498 | 0.3511 | 0.6864 | 0.0013 | 0.452 |
| 100 | 13.62 | 0.1373 | 0.3124 | 0.6065 | 0.0016 | 0.507 |
| 101 | 13.79 | 0.1115 | 0.2436 | 0.4684 | 0.0013 | 0.650 |
| 102 | 13.84 | 0.1205 | 0.2734 | 0.5304 | 0.0041 | 0.573 |
| 103 | 13.97 | 0.1312 | 0.2965 | 0.5754 | 0.0023 | 0.533 |
| 104 | 14.03 | 0.1379 | 0.3106 | 0.6012 | 0.0008 | 0.511 |
| 105 | 14.25 | 0.1365 | 0.2987 | 0.5767 | 0.0016 | 0.530 |
| 106 | 14.36 | 0.1233 | 0.2754 | 0.5332 | 0.0035 | 0.571 |
| 107 | 14.84 | 0.1526 | 0.3325 | 0.6404 | 0.0031 | 0.474 |
| 108 | 15.03 | 0.2544 | 0.5183 | 0.9830 | 0.0006 | 0.307 |
| 109 | 15.18 | 0.1890 | 0.4258 | 0.8250 | 0.0072 | 0.368 |
| 110 | 15.33 | 0.0856 | 0.2153 | 0.4262 | 0.0018 | 0.733 |
| 111 | 15.56 | 0.3848 | 0.7195 | 1.3394 | 0.0014 | 0.221 |
| 112 | 15.71 | 0.3096 | 0.5745 | 1.0676 | 0.0010 | 0.277 |
| 113 | 15.82 | 0.1402 | 0.2890 | 0.5500 | 0.0040 | 0.543 |
| 114 | 16.03 | 0.3065 | 0.5576 | 1.0311 | 0.0012 | 0.285 |
| 115 | 16.26 | 0.3040 | 0.5504 | 1.0169 | 0.0005 | 0.289 |
| 116 | 16.45 | 0.2220 | 0.4078 | 0.7552 | 0.0014 | 0.389 |
| 117 | 16.63 | 0.2055 | 0.3781 | 0.7011 | 0.0016 | 0.419 |
| 118 | 16.85 | 0.2256 | 0.4063 | 0.7487 | 0.0018 | 0.390 |
| 119 | 17.18 | 0.3092 | 0.5309 | 0.9677 | 0.0033 | 0.298 |
| 120 | 17.47 | 0.1960 | 0.3489 | 0.6408 | 0.0093 | 0.444 |
| 121 | 17.62 | 0.2773 | 0.4809 | 0.8774 | 0.0016 | 0.330 |
| 122 | 17.87 | 0.2559 | 0.4368 | 0.7936 | 0.0025 | 0.362 |
| 123 | 18.08 | 0.2230 | 0.3915 | 0.7147 | 0.0036 | 0.403 |
| 124 | 18.34 | 0.1971 | 0.3421 | 0.6226 | 0.0000 | 0.465 |
| 125 | 18.46 | 0.1969 | 0.3549 | 0.6503 | 0.0111 | 0.435 |
| 126 | 19.68 | 0.2706 | 0.4655 | 0.8422 | 0.0020 | 0.340 |

Over the whole mesh at 300 K, with the branches numbered by frequency and the means weighted by heat capacity:

| Branch | Mean THz | Heat capacity (kJ/(m³ K)) | Mean speed (km/s) | Mean width (THz) | Particle conductivity (mW/(m K)) |
| --- | --- | --- | --- | --- | --- |
| 1 | 1.60 | 22.9 | 1.469 | 0.0412 | 315.5 |
| 2 | 1.78 | 22.9 | 1.618 | 0.0278 | 439.1 |
| 3 | 1.97 | 22.9 | 1.486 | 0.0292 | 241.2 |
| 4 | 2.09 | 23.0 | 1.141 | 0.0291 | 88.8 |
| 5 | 2.24 | 23.0 | 0.959 | 0.0313 | 55.9 |
| 6 | 2.34 | 23.0 | 0.934 | 0.0312 | 46.2 |
| 7 | 2.43 | 23.0 | 0.857 | 0.0327 | 40.2 |
| 8 | 2.52 | 22.9 | 0.791 | 0.0343 | 29.2 |
| 9 | 2.62 | 22.9 | 0.691 | 0.0343 | 23.6 |
| 10 | 2.70 | 22.9 | 0.647 | 0.0350 | 19.9 |
| 11 | 2.77 | 22.9 | 0.671 | 0.0348 | 19.6 |
| 12 | 2.84 | 22.9 | 0.609 | 0.0355 | 15.1 |
| 13 | 2.91 | 22.8 | 0.581 | 0.0366 | 13.9 |
| 14 | 2.99 | 22.8 | 0.563 | 0.0376 | 14.2 |
| 15 | 3.07 | 22.8 | 0.546 | 0.0420 | 12.5 |
| 16 | 3.16 | 22.8 | 0.659 | 0.0450 | 16.9 |
| 17 | 3.25 | 22.7 | 0.673 | 0.0471 | 16.9 |
| 18 | 3.34 | 22.7 | 0.640 | 0.0472 | 14.4 |
| 19 | 3.43 | 22.7 | 0.640 | 0.0484 | 13.4 |
| 20 | 3.51 | 22.7 | 0.641 | 0.0500 | 13.1 |
| 21 | 3.60 | 22.6 | 0.739 | 0.0544 | 16.3 |
| 22 | 3.71 | 22.6 | 0.738 | 0.0587 | 15.5 |
| 23 | 3.80 | 22.5 | 0.726 | 0.0693 | 13.5 |
| 24 | 3.93 | 22.5 | 0.642 | 0.0666 | 10.0 |
| 25 | 4.07 | 22.5 | 0.608 | 0.0659 | 9.0 |
| 26 | 4.18 | 22.4 | 0.645 | 0.0781 | 8.9 |
| 27 | 4.30 | 22.4 | 0.611 | 0.0795 | 7.6 |
| 28 | 4.39 | 22.3 | 0.659 | 0.0873 | 7.9 |
| 29 | 4.49 | 22.3 | 0.542 | 0.0932 | 5.5 |
| 30 | 4.61 | 22.2 | 0.616 | 0.1044 | 6.6 |
| 31 | 4.70 | 22.2 | 0.564 | 0.1039 | 6.0 |
| 32 | 4.80 | 22.1 | 0.446 | 0.1202 | 2.6 |
| 33 | 4.89 | 22.1 | 0.518 | 0.1150 | 3.5 |
| 34 | 5.00 | 22.1 | 0.563 | 0.1269 | 3.8 |
| 35 | 5.13 | 22.0 | 0.641 | 0.1249 | 4.8 |
| 36 | 5.26 | 21.9 | 0.575 | 0.1362 | 3.6 |
| 37 | 5.39 | 21.9 | 0.480 | 0.1361 | 2.3 |
| 38 | 5.52 | 21.8 | 0.490 | 0.1375 | 2.5 |
| 39 | 5.66 | 21.7 | 0.380 | 0.1789 | 1.3 |
| 40 | 5.85 | 21.6 | 0.333 | 0.1541 | 1.6 |
| 41 | 6.10 | 21.5 | 0.600 | 0.1996 | 2.9 |
| 42 | 6.26 | 21.4 | 0.563 | 0.2195 | 2.0 |
| 43 | 6.43 | 21.3 | 0.569 | 0.2384 | 1.9 |
| 44 | 6.59 | 21.2 | 0.626 | 0.2742 | 2.4 |
| 45 | 6.74 | 21.1 | 0.537 | 0.2727 | 1.7 |
| 46 | 6.88 | 21.0 | 1.006 | 0.2707 | 7.8 |
| 47 | 7.05 | 20.9 | 0.601 | 0.2534 | 2.0 |
| 48 | 7.20 | 20.8 | 0.584 | 0.2528 | 2.0 |
| 49 | 7.33 | 20.8 | 0.631 | 0.2778 | 2.3 |
| 50 | 7.46 | 20.7 | 0.421 | 0.2604 | 0.9 |
| 51 | 7.57 | 20.6 | 0.491 | 0.2827 | 1.2 |
| 52 | 7.69 | 20.5 | 0.592 | 0.2683 | 1.8 |
| 53 | 7.82 | 20.4 | 0.597 | 0.2693 | 2.0 |
| 54 | 7.94 | 20.4 | 0.697 | 0.2785 | 2.6 |
| 55 | 8.05 | 20.3 | 0.665 | 0.2696 | 2.4 |
| 56 | 8.16 | 20.2 | 0.646 | 0.2706 | 2.1 |
| 57 | 8.26 | 20.1 | 0.573 | 0.2730 | 1.6 |
| 58 | 8.36 | 20.1 | 0.545 | 0.2664 | 1.5 |
| 59 | 8.47 | 20.0 | 0.594 | 0.2668 | 1.7 |
| 60 | 8.57 | 19.9 | 0.520 | 0.2599 | 1.5 |
| 61 | 8.67 | 19.9 | 0.572 | 0.2683 | 1.8 |
| 62 | 8.79 | 19.8 | 0.578 | 0.2608 | 1.7 |
| 63 | 8.89 | 19.7 | 0.479 | 0.2606 | 1.3 |
| 64 | 9.00 | 19.6 | 0.588 | 0.2632 | 1.7 |
| 65 | 9.14 | 19.5 | 0.590 | 0.2602 | 1.7 |
| 66 | 9.26 | 19.4 | 0.574 | 0.2598 | 1.6 |
| 67 | 9.39 | 19.3 | 0.682 | 0.2659 | 2.3 |
| 68 | 9.51 | 19.2 | 0.695 | 0.2624 | 2.5 |
| 69 | 9.64 | 19.2 | 0.823 | 0.2739 | 4.0 |
| 70 | 9.75 | 19.1 | 0.783 | 0.2764 | 3.7 |
| 71 | 9.87 | 19.0 | 0.913 | 0.2759 | 4.5 |
| 72 | 10.00 | 18.9 | 0.834 | 0.2776 | 3.6 |
| 73 | 10.14 | 18.8 | 0.781 | 0.2780 | 3.5 |
| 74 | 10.28 | 18.7 | 0.750 | 0.2791 | 2.7 |
| 75 | 10.40 | 18.6 | 0.573 | 0.2814 | 1.4 |
| 76 | 10.53 | 18.5 | 0.509 | 0.2734 | 1.2 |
| 77 | 10.66 | 18.4 | 0.517 | 0.2722 | 1.2 |
| 78 | 10.78 | 18.3 | 0.517 | 0.2822 | 1.2 |
| 79 | 10.90 | 18.2 | 0.486 | 0.2752 | 1.0 |
| 80 | 11.00 | 18.1 | 0.513 | 0.2836 | 1.1 |
| 81 | 11.13 | 18.0 | 0.616 | 0.2853 | 1.6 |
| 82 | 11.25 | 17.9 | 0.579 | 0.2798 | 1.6 |
| 83 | 11.39 | 17.8 | 0.625 | 0.2861 | 1.6 |
| 84 | 11.55 | 17.6 | 0.587 | 0.2867 | 1.4 |
| 85 | 11.69 | 17.5 | 0.540 | 0.2879 | 1.1 |
| 86 | 11.82 | 17.4 | 0.565 | 0.2876 | 1.3 |
| 87 | 11.93 | 17.3 | 0.522 | 0.2911 | 1.0 |
| 88 | 12.04 | 17.2 | 0.468 | 0.2843 | 0.9 |
| 89 | 12.14 | 17.1 | 0.418 | 0.2740 | 0.7 |
| 90 | 12.24 | 17.1 | 0.408 | 0.2766 | 0.7 |
| 91 | 12.33 | 17.0 | 0.495 | 0.2692 | 1.1 |
| 92 | 12.42 | 16.9 | 0.529 | 0.2675 | 1.2 |
| 93 | 12.53 | 16.8 | 0.565 | 0.2706 | 1.4 |
| 94 | 12.64 | 16.7 | 0.489 | 0.2762 | 1.0 |
| 95 | 12.80 | 16.6 | 0.436 | 0.2602 | 0.8 |
| 96 | 12.93 | 16.5 | 0.569 | 0.2636 | 1.4 |
| 97 | 13.08 | 16.4 | 0.473 | 0.2762 | 1.0 |
| 98 | 13.24 | 16.2 | 0.480 | 0.2939 | 0.8 |
| 99 | 13.41 | 16.1 | 0.444 | 0.3044 | 0.7 |
| 100 | 13.55 | 15.9 | 0.453 | 0.3210 | 0.7 |
| 101 | 13.67 | 15.8 | 0.470 | 0.3129 | 0.8 |
| 102 | 13.81 | 15.7 | 0.390 | 0.3391 | 0.5 |
| 103 | 14.07 | 15.5 | 0.390 | 0.3461 | 0.5 |
| 104 | 14.27 | 15.3 | 0.391 | 0.3198 | 0.5 |
| 105 | 14.43 | 15.2 | 0.337 | 0.3181 | 0.4 |
| 106 | 14.62 | 15.0 | 0.361 | 0.3373 | 0.5 |
| 107 | 14.81 | 14.9 | 0.333 | 0.3521 | 0.3 |
| 108 | 14.94 | 14.8 | 0.235 | 0.4046 | 0.1 |
| 109 | 15.20 | 14.5 | 0.318 | 0.3421 | 0.4 |
| 110 | 15.51 | 14.3 | 0.660 | 0.3320 | 1.5 |
| 111 | 15.77 | 14.0 | 0.594 | 0.4483 | 0.8 |
| 112 | 16.01 | 13.8 | 0.498 | 0.4913 | 0.6 |
| 113 | 16.21 | 13.7 | 0.694 | 0.5590 | 0.9 |
| 114 | 16.36 | 13.5 | 0.763 | 0.5903 | 1.1 |
| 115 | 16.61 | 13.3 | 0.647 | 0.4304 | 0.9 |
| 116 | 16.82 | 13.1 | 0.634 | 0.5505 | 0.8 |
| 117 | 16.97 | 13.0 | 0.593 | 0.4860 | 0.6 |
| 118 | 17.13 | 12.9 | 0.591 | 0.5238 | 0.6 |
| 119 | 17.34 | 12.7 | 0.469 | 0.5294 | 0.4 |
| 120 | 17.50 | 12.6 | 0.380 | 0.4517 | 0.3 |
| 121 | 17.68 | 12.4 | 0.371 | 0.4982 | 0.3 |
| 122 | 17.86 | 12.3 | 0.539 | 0.4748 | 0.5 |
| 123 | 18.03 | 12.1 | 0.431 | 0.4498 | 0.4 |
| 124 | 18.21 | 12.0 | 0.297 | 0.4525 | 0.2 |
| 125 | 18.57 | 11.7 | 0.624 | 0.4196 | 0.7 |
| 126 | 19.53 | 10.9 | 0.305 | 0.5242 | 0.1 |

The heat capacity comes to 2.39 MJ/(m³ K), and the last column to 1.71 W/(m K). The mean mode moves at 0.62 km/s and has a width of 0.22 THz, against a mean spacing between branches of 19.68/126 = 0.16 THz. Weighted by the particle conductivity, the median speed is 2.14 km/s, the median lifetime 9.6 ps and the median mean free path 19 nm.

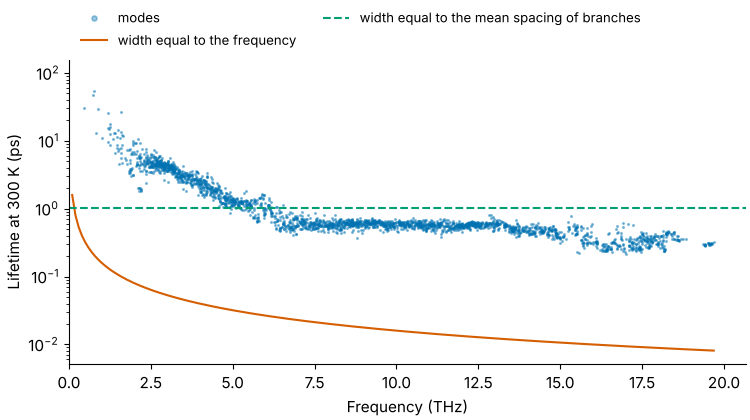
The lifetimes at 300 K of 2,500 modes of S3, picked at random from the mesh's distinct wave vectors. Modes below the dashed line overlap their neighbours, as do some above it where branches crowd. Below the solid line a mode would hardly oscillate, and none of those drawn lies there.

#### The conductivity

Conductivities are in W/(m K). x, y and z are the Cartesian axes in which the conventional cell's unit vectors are a = (1.000, 0.000, 0.000), b = (−0.002, 1.000, 0.000), c = (−0.122, −0.019, 0.992).

| T (K) | xx | yy | zz | yz | xz | xy | Mean as particles | Mean between branches | Mean in total | Width ÷ frequency, capped at 100%, mean by heat capacity |
| --- | --- | --- | --- | --- | --- | --- | --- | --- | --- | --- |
| 50 | 42.783 | 21.960 | 16.374 | −1.599 | −2.717 | −0.220 | 27.025 | 0.015 | 27.039 | 0.1% |
| 100 | 12.177 | 6.139 | 4.460 | −0.435 | −0.658 | −0.023 | 7.434 | 0.158 | 7.592 | 0.5% |
| 150 | 6.843 | 3.747 | 2.555 | −0.244 | −0.341 | 0.006 | 4.027 | 0.355 | 4.382 | 1.0% |
| 200 | 4.931 | 2.946 | 1.922 | −0.179 | −0.233 | 0.012 | 2.756 | 0.511 | 3.266 | 1.5% |
| 300 | 3.413 | 2.319 | 1.467 | −0.131 | −0.151 | 0.012 | 1.707 | 0.692 | 2.399 | 2.4% |
| 400 | 2.756 | 2.032 | 1.293 | −0.112 | −0.118 | 0.010 | 1.246 | 0.781 | 2.027 | 3.3% |
| 500 | 2.380 | 1.856 | 1.202 | −0.102 | −0.099 | 0.008 | 0.984 | 0.828 | 1.812 | 4.2% |
| 600 | 2.132 | 1.733 | 1.146 | −0.095 | −0.088 | 0.007 | 0.815 | 0.856 | 1.670 | 5.0% |
| 750 | 1.882 | 1.603 | 1.093 | −0.088 | −0.076 | 0.005 | 0.648 | 0.878 | 1.526 | 6.3% |
| 900 | 1.713 | 1.510 | 1.059 | −0.083 | −0.068 | 0.004 | 0.538 | 0.889 | 1.427 | 7.6% |

At 300 K the principal values are 1.44, 2.34 and 3.42, and the terms between branches give 29% of the mean. From 300 to 600 K the mean goes as T to the power −0.52, where particles with a classical heat capacity would give −1. The value at 50 K hangs on few modes, and is the least sure.

With the heat capacity C, the mean conductivity gives the diffusivity κ/C, which sets how fast a change of temperature spreads, and the effusivity √(κC), which sets how much heat a surface takes up.

| T (K) | κ (W/(m K)) | C (MJ/(m³ K)) | Diffusivity (mm²/s) | Effusivity (W √s/(m² K)) |
| --- | --- | --- | --- | --- |
| 100 | 7.59 | 1.05 | 7.22 | 2830 |
| 300 | 2.40 | 2.39 | 1.00 | 2390 |
| 600 | 1.67 | 2.77 | 0.603 | 2150 |

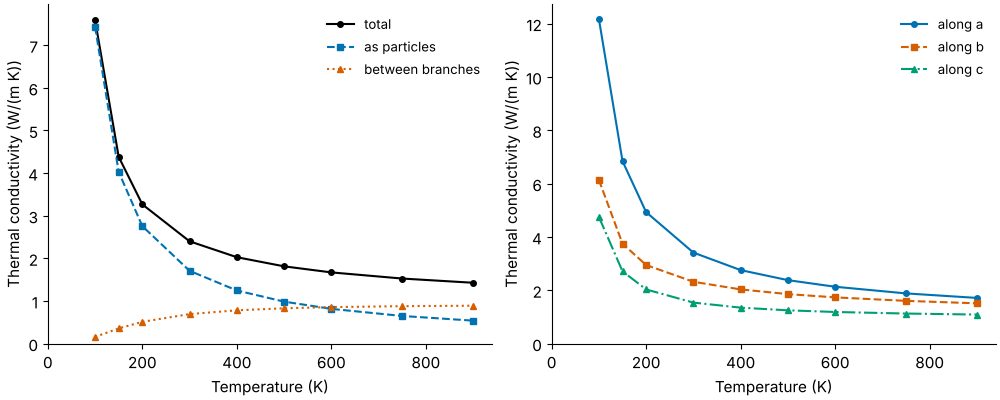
The lattice's thermal conductivity of S3, from the first run (on a mesh, with Lorentzian lines), as the mean over directions with its two parts (left), and in total along the conventional cell's axes (right).

#### Which phonons carry it

| Frequency (THz) | Particle conductivity at 300 K (mW/(m K)) |
| --- | --- |
| 0.00 to 0.98 | 420.5 |
| 0.98 to 1.97 | 639.7 |
| 1.97 to 2.95 | 306.3 |
| 2.95 to 3.94 | 136.3 |
| 3.94 to 4.92 | 59.3 |
| 4.92 to 5.91 | 20.8 |
| 5.91 to 6.89 | 17.0 |
| 6.89 to 7.88 | 13.5 |
| 7.88 to 8.86 | 16.7 |
| 8.86 to 9.84 | 20.7 |
| 9.84 to 10.83 | 17.3 |
| 10.83 to 11.81 | 10.1 |
| 11.81 to 12.80 | 9.4 |
| 12.80 to 13.78 | 5.9 |
| 13.78 to 14.77 | 2.3 |
| 14.77 to 15.75 | 2.7 |
| 15.75 to 16.74 | 4.2 |
| 16.74 to 17.72 | 2.6 |
| 17.72 to 18.71 | 1.8 |
| 18.71 to 19.69 | 0.2 |

| Mean free path up to (nm) | Share of the particle conductivity |
| --- | --- |
| 0.24 | 0.6% |
| 0.48 | 3.4% |
| 0.96 | 7.3% |
| 1.9 | 12.0% |
| 3.9 | 21.6% |
| 7.7 | 34.9% |
| 15 | 46.1% |
| 31 | 59.6% |
| 62 | 67.8% |
| 124 | 90.5% |

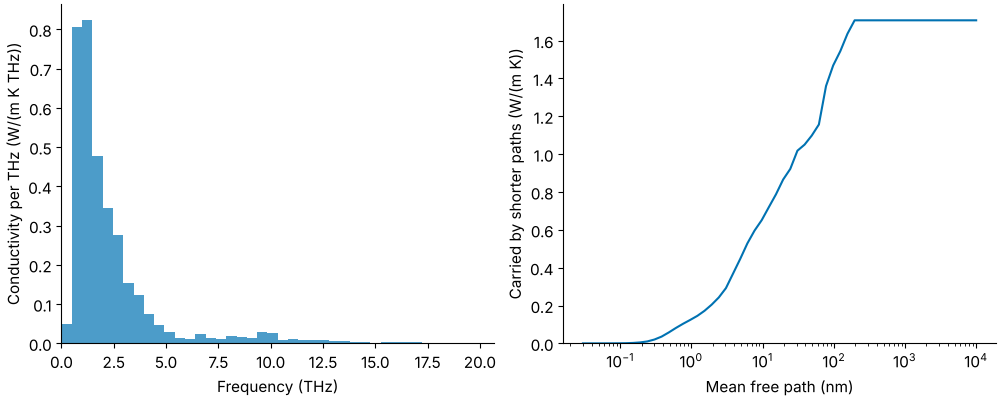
Which phonons of S3 carry the particle part of the conductivity at 300 K, by frequency (left) and accumulated over mean free path (right). Half of it comes from under 1.5 THz, and half from paths shorter than 19 nm.

Walls a distance L apart add a rate of about v/L to each mode. This is the mean conductivity with them, taking the terms between branches as unchanged, beside that of an isotopically pure crystal.

| T (K) | Large crystal | L = 10 nm | L = 30 nm | L = 100 nm | L = 1,000 nm | No isotopes |
| --- | --- | --- | --- | --- | --- | --- |
| 100 | 7.59 | 1.30 | 2.28 | 3.70 | 6.39 | 7.65 |
| 300 | 2.40 | 1.40 | 1.69 | 2.01 | 2.33 | 2.40 |
| 600 | 1.67 | 1.30 | 1.44 | 1.56 | 1.66 | 1.67 |

#### Convergence

At 300 K, as means over directions in W/(m K):

| Run | Wave vectors | Range of the constants (Å) | As particles | Between branches | Total |
| --- | --- | --- | --- | --- | --- |
| Main | 120 | 5.41 | 1.707 | 0.692 | 2.399 |
| Coarser mesh | 42 | 5.41 | 1.434 | 0.682 | 2.116 |
| Coarser mesh and shorter range | 42 | 4.44 | 1.329 | 0.687 | 2.016 |

The runs' differences give an error bar on the mean at 300 K. Where the finer mesh gives more, what a mesh misses is taken to go as its spacing.

| Source | Arithmetic | Change (W/(m K)) |
| --- | --- | --- |
| Mesh, carried on to an endless one | (2.399 − 2.116)/(∛(120/42) − 1) | 0.675 |
| Range of the constants | 2.016 − 2.116 | −0.100 |

The root of the sum of their squares is 0.682 W/(m K).

A finite mesh misses the longest sound waves, and relaxation times treat collisions that keep the crystal momentum as if they resisted the flow. Both tend to make the value too low, and leaving out four-phonon scattering and defects makes it too high.

### The polymorph's values

At 300 K the mean is 2.4 ± 0.7 W/(m K). That bar is the mean's alone, and covers the mesh and the range of the third-order constants, but those constants weren't tested against DFT for S3. It doesn't cover the harmonic supercell's size, four-phonon scattering, the shift of frequencies with temperature or defects, which may matter more.

At 300 K S3 conducts 3.41, 2.32 and 1.54 W/(m K) along its conventional axes a, b and c. Half of its particle part comes from mean free paths under 19 nm, and grains of 30 nm would bring the mean down to 1.69 W/(m K).

In S3 a coarser mesh changes the value at 300 K by −12%, so it isn't converged to better than that. No separate long-range electric term is added to the phonons, so the splitting of longitudinal from transverse optical modes is missing at Γ and rough near it. The values are for a perfect crystal, and assume that the phase survives at each temperature.



## Inelastic neutron scattering of polymorph S3

The potential here is PET-OMat (pet-omat-s v1.0.0), an open one that learned PBE and covers these elements. It has no spin–orbit coupling, and no bar covers that. Th is given a mass of 232.04, and the heat and damage of radioactive decay are left out.

A neutron that creates a phonon loses that phonon's energy, so the scattering at each momentum transfer Q maps the spectrum. For one mode of angular frequency ω and eigenvector e, the strength is |Σ b·exp(−Q·U·Q/2)·(Q·e)/√m|²·(n + 1)·ħ/(2ω). Σ runs over the primitive cell's N atoms, b is the natural element's coherent scattering length in pymatgen's table, U the atom's mean square displacement, m its mass and n the mode's occupation. The dynamical matrix is taken at Q with the atoms' positions in its phases, so e already holds the phase factor through which the atoms interfere. S(Q, E) is the sum of the strengths in an energy bin, averaged over the directions of Q, and divided by N and by the bin's width. Modes under 0.1 THz are left out.

### Polymorph S3

The phonons are PET-OMat's, from a supercell of 420 atoms. In each of 40 shells of Q, 0.25 1/Å thick, 100 vectors were drawn at random. The table gives S(Q, E) in thousandths of fm² per meV and atom, averaged over ranges of Q in 1/Å. Empty rows are skipped. Below the optical modes the scattering comes from few of the vectors, and is the least sure. Warming fills the low modes, but its thermal factor also weakens every one-phonon line, so the warm spectrum can lie under the cold one at high energies.

| Energy (meV) | 20 K, Q 0 to 2 | 20 K, Q 2 to 4 | 20 K, Q 4 to 6 | 20 K, Q 6 to 8 | 20 K, Q 8 to 10 | 300 K, Q 2 to 10 |
| --- | --- | --- | --- | --- | --- | --- |
| 0.0 to 2.1 | 0.3 | 4.6 | 3.7 | 9.6 | 15.0 | 70.9 |
| 2.1 to 4.2 | 0.7 | 6.0 | 17.0 | 26.6 | 40.7 | 135.2 |
| 4.2 to 6.3 | 0.7 | 8.9 | 17.9 | 39.7 | 85.6 | 158.8 |
| 6.3 to 8.5 | 1.4 | 16.1 | 32.9 | 67.8 | 131.6 | 197.6 |
| 8.5 to 10.6 | 2.5 | 25.1 | 62.0 | 124.1 | 192.7 | 262.6 |
| 10.6 to 12.7 | 2.8 | 30.1 | 70.6 | 136.2 | 218.5 | 256.8 |
| 12.7 to 14.8 | 2.5 | 22.9 | 55.2 | 112.8 | 175.0 | 180.4 |
| 14.8 to 16.9 | 1.9 | 17.5 | 41.1 | 87.1 | 130.8 | 120.5 |
| 16.9 to 19.0 | 2.0 | 18.0 | 39.7 | 83.6 | 124.8 | 106.6 |
| 19.0 to 21.2 | 2.3 | 19.1 | 46.8 | 91.8 | 132.2 | 108.4 |
| 21.2 to 23.3 | 1.7 | 16.5 | 39.0 | 80.1 | 115.0 | 87.3 |
| 23.3 to 25.4 | 1.5 | 13.4 | 32.3 | 66.8 | 96.6 | 68.9 |
| 25.4 to 27.5 | 1.7 | 15.8 | 43.3 | 81.1 | 118.8 | 81.3 |
| 27.5 to 29.6 | 2.0 | 18.9 | 51.9 | 91.2 | 134.9 | 90.1 |
| 29.6 to 31.7 | 1.8 | 22.5 | 54.8 | 99.2 | 144.2 | 93.8 |
| 31.7 to 33.9 | 1.6 | 20.3 | 55.5 | 96.9 | 145.9 | 89.9 |
| 33.9 to 36.0 | 1.9 | 22.5 | 60.3 | 105.4 | 157.4 | 95.3 |
| 36.0 to 38.1 | 1.9 | 18.8 | 50.0 | 86.3 | 137.9 | 78.7 |
| 38.1 to 40.2 | 1.8 | 17.2 | 44.8 | 83.8 | 121.1 | 70.2 |
| 40.2 to 42.3 | 1.8 | 15.9 | 42.6 | 74.6 | 114.1 | 63.7 |
| 42.3 to 44.4 | 1.7 | 14.6 | 38.5 | 69.4 | 104.6 | 57.5 |
| 44.4 to 46.6 | 1.9 | 14.2 | 37.3 | 67.7 | 103.5 | 55.3 |
| 46.6 to 48.7 | 1.7 | 11.6 | 30.2 | 54.4 | 82.1 | 43.5 |
| 48.7 to 50.8 | 2.9 | 14.6 | 38.5 | 69.0 | 103.2 | 54.4 |
| 50.8 to 52.9 | 2.7 | 12.7 | 30.8 | 57.8 | 88.1 | 45.2 |
| 52.9 to 55.0 | 1.7 | 9.2 | 22.5 | 42.4 | 60.6 | 31.6 |
| 55.0 to 57.1 | 2.1 | 9.4 | 25.9 | 45.1 | 66.5 | 34.0 |
| 57.1 to 59.3 | 1.3 | 5.5 | 14.9 | 25.6 | 41.0 | 19.9 |
| 59.3 to 61.4 | 1.5 | 6.8 | 19.0 | 32.2 | 51.6 | 24.9 |
| 61.4 to 63.5 | 1.1 | 5.1 | 14.8 | 24.7 | 38.6 | 18.8 |
| 63.5 to 65.6 | 0.8 | 4.6 | 11.8 | 20.2 | 30.6 | 15.3 |
| 65.6 to 67.7 | 0.9 | 4.8 | 12.4 | 20.4 | 32.6 | 15.9 |
| 67.7 to 69.8 | 1.1 | 5.5 | 14.4 | 26.3 | 37.4 | 18.8 |
| 69.8 to 71.9 | 1.2 | 5.3 | 14.3 | 26.6 | 36.2 | 18.4 |
| 71.9 to 74.1 | 1.5 | 6.0 | 16.7 | 29.4 | 45.7 | 21.7 |
| 74.1 to 76.2 | 1.1 | 4.4 | 12.0 | 21.5 | 31.9 | 15.4 |
| 76.2 to 78.3 | 0.4 | 1.7 | 5.0 | 7.5 | 11.4 | 5.7 |
| 78.3 to 80.4 | 0.1 | 0.5 | 1.2 | 1.9 | 3.0 | 1.4 |
| 80.4 to 82.5 | 0.3 | 1.3 | 3.5 | 6.4 | 9.9 | 4.4 |

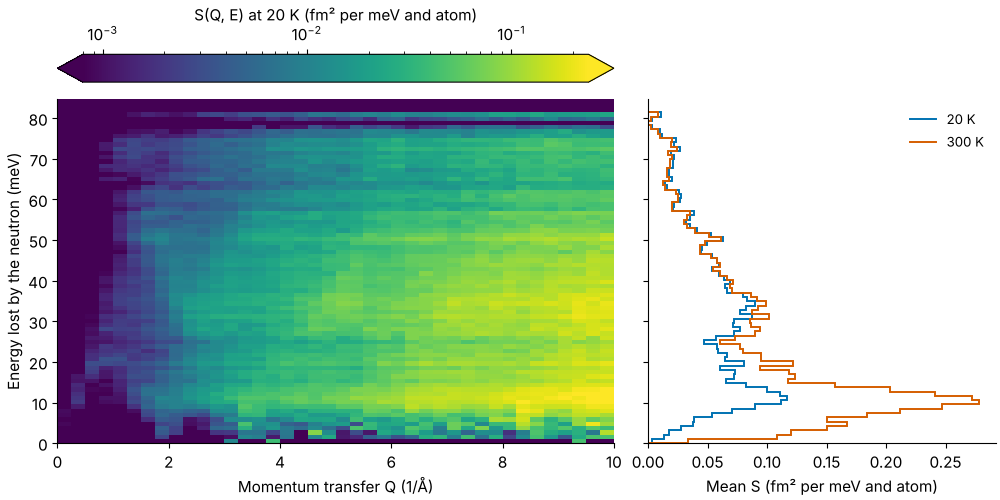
The coherent one-phonon scattering by a powder of S3 at 20 K (left, on a logarithmic scale), and its mean over Q from 2 to 10 1/Å at two temperatures (right). The speckle comes from sampling 100 vectors in each shell of Q.

These are the peaks of the mean spectrum at 20 K. A peak is a bin, 1.06 meV wide, that stands over three combined standard errors above the dip between it and any higher one. The search starts after the first bin that lies wholly above 0.1 THz, and at most the ten highest are listed.

| Energy (meV) | THz | S (fm² per meV and atom) | Standard error of S over ten batches of directions |
| --- | --- | --- | --- |
| 11.1 | 2.69 | 0.1170 | ±0.0022 |
| 17.5 | 4.22 | 0.0728 | ±0.0017 |
| 19.6 | 4.73 | 0.0805 | ±0.0013 |
| 31.2 | 7.55 | 0.0877 | ±0.0012 |
| 34.4 | 8.31 | 0.0895 | ±0.0018 |
| 43.9 | 10.62 | 0.0599 | ±0.0014 |
| 50.3 | 12.15 | 0.0633 | ±0.0014 |
| 56.6 | 13.69 | 0.0382 | ±0.0011 |
| 60.8 | 14.71 | 0.0276 | ±0.0007 |
| 72.5 | 17.52 | 0.0271 | ±0.0004 |

### Limits

The bars cover the sampling alone. Incoherent scattering, absorption, scattering by several phonons and the modes' widths are left out, as is which Q and E an instrument can reach. No separate long-range electric term is added to the phonons, so the splitting of longitudinal from transverse optical modes is missing at Γ and rough near it.

## Powder patterns and thermal motion of polymorph S3

DFT here is VASP in r²SCAN+rVV10.

The potential here is PET-OMat (pet-omat-s v1.0.0), an open one that learned PBE and covers these elements. It has no spin–orbit coupling, and no bar covers that. Th is given a mass of 232.04, and the heat and damage of radioactive decay are left out.

A powder pattern is how a laboratory would recognise the phase. The lines' places follow from the cell by Bragg's law, λ = 2d sin θ, and their strengths from the structure factor F = Σ f·exp(−2π² g·U·g)·exp(2πi g·r), summed over the atoms. Here g is the reciprocal vector of length 1/d, r an atom's place, U its tensor of mean square displacements, and f its scattering strength. For X-rays f starts at the atomic number and falls with sin θ/λ, and for neutrons it's a fixed length, which doesn't grow with the atomic number. Both come from standard tables for neutral, natural atoms. The wavelength is set to λ = 1.5406 Å (copper Kα₁) throughout.

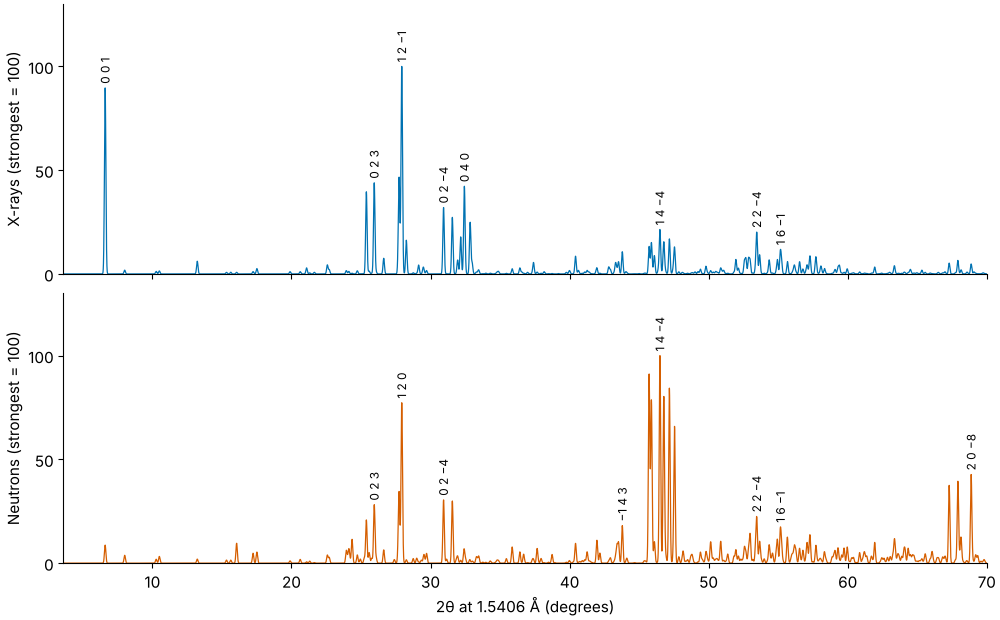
The calculated powder pattern of S3, for X-rays (top) and neutrons (bottom). Lines are given a full width of 0.12°, and some strong peaks are labelled, in the conventional cell of S3, by the reflection that adds the most at their top.

### Polymorph S3

DFT's static cell, in P1, has a = 3.952, b = 10.992 and c = 13.446 Å, with α = 91.2°, β = 97.2° and γ = 90.2°. The thermal strain comes from PET-OMat's phonons in twelve strained cells. To first order it is the elastic compliance times Σ E·γ/V, where E is a mode's energy with its zero-point part, γ its Grüneisen tensor and V the volume. At 300 K that gives 0.39%, 0.39% and 0.32% along a, b and c. The cell then has a = 3.967, b = 11.034 and c = 13.488 Å, with α = 91.2°, β = 97.3° and γ = 90.2°, which is 1.1% larger in volume. The fractional coordinates are left as DFT's.

#### Thermal motion

An atom of mass m has U = Σ E·e·e*/(m·ω²), averaged over the mesh's wave vectors and summed over the branches, where E is a mode's energy with its zero-point part and e the atom's part of its eigenvector. These come from PET-OMat's harmonic phonons, on a mesh of 16×6×4. A finite mesh misses a little of the longest waves' motion. At 300 K the distinct sites have the following, in Å², with B = 8π²U for the mean.

| Element and Wyckoff letter | x | y | z | Least U | Middle | Greatest | Mean U | B |
| --- | --- | --- | --- | --- | --- | --- | --- | --- |
| O a | 0.9204 | 0.2544 | 0.3567 | 0.0055 | 0.0061 | 0.0068 | 0.0062 | 0.49 |
| O a | 0.9267 | 0.0021 | 0.3561 | 0.0056 | 0.0059 | 0.0065 | 0.0060 | 0.47 |
| O a | 0.0593 | 0.2564 | 0.6546 | 0.0046 | 0.0069 | 0.0083 | 0.0066 | 0.52 |
| O a | 0.2619 | 0.0752 | 0.9514 | 0.0050 | 0.0054 | 0.0096 | 0.0067 | 0.53 |
| O a | 0.9207 | 0.7557 | 0.3507 | 0.0056 | 0.0066 | 0.0068 | 0.0063 | 0.50 |
| O a | 0.2457 | 0.7627 | 0.9849 | 0.0055 | 0.0078 | 0.0143 | 0.0092 | 0.73 |
| O a | 0.4863 | 0.0101 | 0.5076 | 0.0054 | 0.0062 | 0.0067 | 0.0061 | 0.48 |
| O a | 0.0492 | 0.0147 | 0.6507 | 0.0049 | 0.0067 | 0.0076 | 0.0064 | 0.50 |
| O a | 0.4821 | 0.5097 | 0.5039 | 0.0056 | 0.0060 | 0.0066 | 0.0061 | 0.48 |
| O a | 0.4865 | 0.2578 | 0.5078 | 0.0055 | 0.0062 | 0.0066 | 0.0061 | 0.48 |
| O a | 0.6303 | 0.0161 | 0.8096 | 0.0047 | 0.0063 | 0.0096 | 0.0069 | 0.54 |
| O a | 0.4828 | 0.7576 | 0.5025 | 0.0057 | 0.0062 | 0.0069 | 0.0062 | 0.49 |
| O a | 0.3756 | 0.9887 | 0.2190 | 0.0051 | 0.0060 | 0.0064 | 0.0058 | 0.46 |
| O a | 0.0515 | 0.7574 | 0.6514 | 0.0045 | 0.0065 | 0.0075 | 0.0062 | 0.49 |
| O a | 0.6674 | 0.5239 | 0.8067 | 0.0051 | 0.0055 | 0.0084 | 0.0064 | 0.50 |
| O a | 0.3570 | 0.7434 | 0.1977 | 0.0052 | 0.0071 | 0.0088 | 0.0070 | 0.55 |
| O a | 0.9163 | 0.5043 | 0.3552 | 0.0056 | 0.0058 | 0.0066 | 0.0060 | 0.47 |
| O a | 0.7053 | 0.2715 | 0.8323 | 0.0046 | 0.0115 | 0.0155 | 0.0105 | 0.83 |
| O a | 0.3506 | 0.2420 | 0.2076 | 0.0055 | 0.0068 | 0.0073 | 0.0066 | 0.52 |
| O a | 0.2121 | 0.4921 | 0.9510 | 0.0050 | 0.0063 | 0.0085 | 0.0066 | 0.52 |
| O a | 0.7845 | 0.5417 | 0.0811 | 0.0048 | 0.0067 | 0.0088 | 0.0068 | 0.53 |
| O a | 0.8271 | 0.0399 | 0.0909 | 0.0054 | 0.0077 | 0.0110 | 0.0081 | 0.64 |
| O a | 0.6524 | 0.7679 | 0.8193 | 0.0047 | 0.0067 | 0.0085 | 0.0066 | 0.52 |
| O a | 0.3486 | 0.4916 | 0.2102 | 0.0052 | 0.0056 | 0.0063 | 0.0057 | 0.45 |
| O a | 0.7383 | 0.2785 | 0.0393 | 0.0060 | 0.0071 | 0.0266 | 0.0132 | 1.04 |
| O a | 0.0492 | 0.5136 | 0.6481 | 0.0046 | 0.0059 | 0.0073 | 0.0060 | 0.47 |
| Sc a | 0.3396 | 0.1068 | 0.1033 | 0.0037 | 0.0058 | 0.0082 | 0.0059 | 0.46 |
| Sc a | 0.2961 | 0.6085 | 0.0815 | 0.0042 | 0.0047 | 0.0051 | 0.0047 | 0.37 |
| Sc a | 0.6970 | 0.4253 | 0.9438 | 0.0044 | 0.0051 | 0.0061 | 0.0052 | 0.41 |
| Sc a | 0.7597 | 0.1334 | 0.9314 | 0.0047 | 0.0049 | 0.0060 | 0.0052 | 0.41 |
| Pd a | 0.8747 | 0.8885 | 0.7381 | 0.0035 | 0.0041 | 0.0055 | 0.0044 | 0.34 |
| Pd a | 0.4243 | 0.8954 | 0.9008 | 0.0042 | 0.0048 | 0.0058 | 0.0050 | 0.39 |
| Pd a | 0.8913 | 0.3897 | 0.7397 | 0.0034 | 0.0039 | 0.0063 | 0.0045 | 0.36 |
| Pd a | 0.9765 | 0.6465 | 0.8862 | 0.0041 | 0.0051 | 0.0064 | 0.0052 | 0.41 |
| Th a | 0.5406 | 0.6366 | 0.6554 | 0.0033 | 0.0036 | 0.0044 | 0.0038 | 0.30 |
| Th a | 0.9853 | 0.3834 | 0.5032 | 0.0031 | 0.0034 | 0.0038 | 0.0034 | 0.27 |
| Th a | 0.5478 | 0.1379 | 0.6611 | 0.0034 | 0.0036 | 0.0058 | 0.0043 | 0.34 |
| Th a | 0.9865 | 0.8827 | 0.5039 | 0.0031 | 0.0035 | 0.0041 | 0.0036 | 0.28 |
| Th a | 0.8680 | 0.8768 | 0.2062 | 0.0034 | 0.0040 | 0.0049 | 0.0041 | 0.32 |
| Th a | 0.4244 | 0.1297 | 0.3620 | 0.0031 | 0.0034 | 0.0035 | 0.0033 | 0.26 |
| Th a | 0.4190 | 0.6275 | 0.3535 | 0.0031 | 0.0034 | 0.0038 | 0.0034 | 0.27 |
| Th a | 0.8467 | 0.3753 | 0.2026 | 0.0034 | 0.0036 | 0.0040 | 0.0037 | 0.29 |

| T (K) | Mean U of O | Mean U of Sc | Mean U of Pd | Mean U of Th |
| --- | --- | --- | --- | --- |
| 0 | 0.0032 | 0.0018 | 0.0011 | 0.0007 |
| 100 | 0.0038 | 0.0024 | 0.0019 | 0.0014 |
| 200 | 0.0052 | 0.0037 | 0.0033 | 0.0025 |
| 300 | 0.0069 | 0.0052 | 0.0048 | 0.0037 |
| 400 | 0.0088 | 0.0068 | 0.0063 | 0.0049 |
| 600 | 0.0127 | 0.0101 | 0.0093 | 0.0073 |
| 900 | 0.0187 | 0.0150 | 0.0140 | 0.0109 |

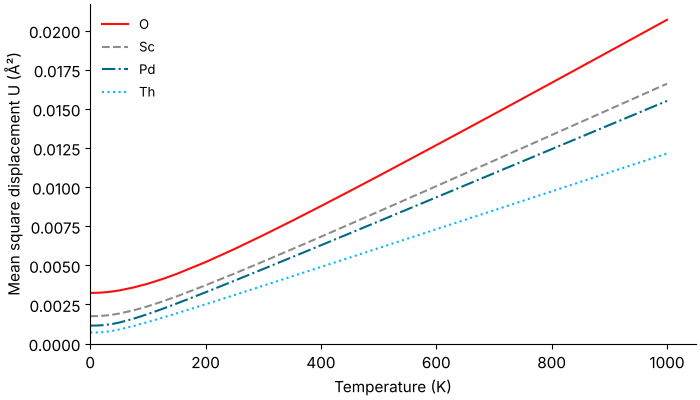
The harmonic mean square displacement along one direction in S3, averaged over directions and over each element's atoms. What remains at 0 K is zero-point motion.

#### The strongest X-ray line, worked through

For 0 0 1, d = 13.3765 Å, so 2θ = 6.60° and sin θ/λ = 0.0374 per Å. Each element's sum is over its atoms in the calculated cell of 42, and holds their phases and thermal factors.

| Element | f (electrons) | Sum, real part | Imaginary part |
| --- | --- | --- | --- |
| O | 7.89 | −0.525 | 0.566 |
| Sc | 20.49 | 3.514 | 0.331 |
| Pd | 45.56 | 1.427 | −3.233 |
| Th | 88.90 | −3.774 | 1.755 |

Adding f times each sum gives |F| = 203.6 electrons. The line's strength is |F|² times the number of equivalent reflections, 2, times the Lorentz and polarisation factor (1 + cos²2θ)/(sin²θ·cos θ) = 600.1. Neutrons have the same form without the factor 1 + cos²2θ.

#### Lines

From 2θ = 3.1° to 70°, 279 distinct reflections reach 1% of the strongest for X-rays or for neutrons. These are the 150 strongest. Reflections that overlap are listed apart.

| h k l | d (Å) | 2θ (°) | Equivalents | X-ray F (electrons) | X-ray strength (strongest = 100) | Neutron F (fm) | Neutron strength (strongest = 100) |
| --- | --- | --- | --- | --- | --- | --- | --- |
| 0 0 1 | 13.3765 | 6.60 | 2 | 203.6 | 100.0 | 11.6 | 8.9 |
| 0 1 0 | 11.0316 | 8.01 | 2 | 35.2 | 2.0 | 9.2 | 3.9 |
| 0 1 1 | 8.4196 | 10.50 | 2 | 41.4 | 1.6 | 11.2 | 3.3 |
| 0 0 2 | 6.6882 | 13.23 | 2 | 107.2 | 6.8 | 10.9 | 2.0 |
| 0 2 0 | 5.5158 | 16.06 | 2 | 46.7 | 0.9 | 29.3 | 9.9 |
| 0 2 −1 | 5.1396 | 17.24 | 2 | 60.5 | 1.3 | 22.2 | 4.9 |
| 0 2 1 | 5.0599 | 17.51 | 2 | 92.7 | 2.9 | 23.9 | 5.5 |
| 0 2 2 | 4.2098 | 21.09 | 2 | 119.4 | 3.3 | 9.9 | 0.7 |
| 1 0 0 | 3.9348 | 22.58 | 2 | 156.0 | 4.8 | 25.9 | 4.0 |
| 1 0 −1 | 3.9115 | 22.72 | 2 | 108.4 | 2.3 | 22.0 | 2.8 |
| 1 −1 0 | 3.7135 | 23.94 | 2 | 101.2 | 1.8 | 34.0 | 6.1 |
| −1 1 1 | 3.6864 | 24.12 | 2 | 83.4 | 1.2 | 28.6 | 4.3 |
| 1 0 1 | 3.6516 | 24.36 | 2 | 49.1 | 0.4 | 48.1 | 11.8 |
| 1 0 −2 | 3.5966 | 24.73 | 2 | 101.6 | 1.7 | 28.7 | 4.1 |
| 0 3 1 | 3.5258 | 25.24 | 2 | 15.9 | 0.0 | 22.9 | 2.5 |
| 0 2 −3 | 3.5058 | 25.39 | 2 | 533.4 | 44.1 | 67.4 | 21.4 |
| 1 −1 1 | 3.4790 | 25.58 | 2 | 100.5 | 1.5 | 33.6 | 5.2 |
| 1 1 1 | 3.4543 | 25.77 | 2 | 48.4 | 0.4 | 22.8 | 2.4 |
| 0 2 3 | 3.4306 | 25.95 | 2 | 574.5 | 48.8 | 78.4 | 27.7 |
| −1 1 2 | 3.4132 | 26.09 | 2 | 84.1 | 1.0 | 24.5 | 2.7 |
| 0 0 4 | 3.3441 | 26.63 | 2 | 245.3 | 8.4 | 39.2 | 6.6 |
| 1 0 2 | 3.2177 | 27.70 | 2 | 282.3 | 10.3 | 43.5 | 7.5 |
| 1 −2 0 | 3.2128 | 27.74 | 2 | 585.2 | 44.0 | 85.3 | 28.9 |
| 1 2 0 | 3.1937 | 27.91 | 2 | 566.4 | 40.7 | 85.4 | 28.7 |
| 0 3 2 | 3.1926 | 27.92 | 2 | 41.5 | 0.2 | 25.9 | 2.6 |
| 1 2 −1 | 3.1910 | 27.94 | 2 | 561.0 | 39.8 | 82.5 | 26.7 |
| −1 2 1 | 3.1903 | 27.94 | 2 | 521.9 | 34.5 | 78.5 | 24.1 |
| 1 0 −3 | 3.1555 | 28.26 | 2 | 382.8 | 18.1 | 20.9 | 1.7 |
| 1 1 2 | 3.0760 | 29.01 | 2 | 54.5 | 0.3 | 25.9 | 2.4 |
| 1 −2 1 | 3.0616 | 29.14 | 2 | 203.2 | 4.8 | 12.6 | 0.6 |
| 1 2 1 | 3.0282 | 29.47 | 2 | 160.1 | 2.9 | 14.5 | 0.7 |
| 1 2 −2 | 3.0212 | 29.54 | 2 | 71.4 | 0.6 | 29.7 | 3.1 |
| −1 2 2 | 3.0043 | 29.71 | 2 | 128.3 | 1.8 | 37.2 | 4.8 |
| 0 2 −4 | 2.8881 | 30.94 | 2 | 592.1 | 35.7 | 98.5 | 31.4 |
| 0 2 4 | 2.8319 | 31.57 | 2 | 558.7 | 30.4 | 99.5 | 30.8 |
| 1 −2 2 | 2.7987 | 31.95 | 2 | 279.8 | 7.4 | 32.3 | 3.2 |
| 1 0 3 | 2.7805 | 32.17 | 2 | 461.3 | 19.9 | 21.7 | 1.4 |
| 1 2 2 | 2.7604 | 32.41 | 2 | 295.7 | 8.1 | 45.9 | 6.3 |
| 0 4 0 | 2.7579 | 32.44 | 2 | 660.6 | 40.1 | 15.9 | 0.8 |
| 1 0 −4 | 2.7243 | 32.85 | 2 | 554.9 | 27.5 | 5.5 | 0.1 |
| 0 4 −1 | 2.7130 | 32.99 | 2 | 257.5 | 5.9 | 16.6 | 0.8 |
| 0 0 5 | 2.6753 | 33.47 | 2 | 138.6 | 1.7 | 33.3 | 3.1 |
| 0 3 −4 | 2.5018 | 35.87 | 2 | 54.0 | 0.2 | 40.8 | 4.1 |
| 1 −2 3 | 2.5013 | 35.87 | 2 | 187.0 | 2.6 | 40.0 | 3.9 |
| 1 2 3 | 2.4648 | 36.42 | 2 | 212.4 | 3.2 | 48.4 | 5.6 |
| 0 3 4 | 2.4472 | 36.69 | 2 | 75.9 | 0.4 | 43.3 | 4.4 |
| 1 0 4 | 2.4023 | 37.41 | 2 | 290.6 | 5.7 | 20.4 | 0.9 |
| 0 2 5 | 2.3864 | 37.66 | 2 | 123.5 | 1.0 | 56.0 | 7.0 |
| 0 4 3 | 2.3226 | 38.74 | 2 | 62.1 | 0.2 | 44.9 | 4.3 |
| 0 0 6 | 2.2294 | 40.43 | 2 | 409.9 | 9.5 | 70.4 | 9.8 |
| 0 3 −5 | 2.1865 | 41.26 | 2 | 62.9 | 0.2 | 46.4 | 4.1 |
| 0 4 −4 | 2.1512 | 41.96 | 2 | 234.6 | 2.9 | 77.9 | 11.2 |
| 0 3 5 | 2.1409 | 42.18 | 2 | 86.8 | 0.4 | 52.1 | 5.0 |
| 1 −4 2 | 2.1106 | 42.81 | 2 | 266.9 | 3.6 | 22.5 | 0.9 |
| 0 4 4 | 2.1049 | 42.93 | 2 | 215.4 | 2.3 | 38.4 | 2.6 |
| 1 4 −3 | 2.0876 | 43.31 | 2 | 344.2 | 5.8 | 40.2 | 2.8 |
| 0 2 −6 | 2.0831 | 43.41 | 2 | 207.8 | 2.1 | 68.7 | 8.2 |
| 1 4 2 | 2.0778 | 43.52 | 2 | 365.1 | 6.4 | 75.0 | 9.8 |
| −1 4 3 | 2.0657 | 43.79 | 2 | 499.9 | 11.8 | 103.5 | 18.4 |
| 2 0 −1 | 1.9830 | 45.72 | 2 | 584.8 | 14.7 | 242.1 | 93.4 |
| 1 −4 3 | 1.9762 | 45.88 | 2 | 627.5 | 16.8 | 225.3 | 80.4 |
| 2 0 0 | 1.9674 | 46.10 | 2 | 462.0 | 9.0 | 79.7 | 10.0 |
| 2 0 −2 | 1.9558 | 46.39 | 2 | 242.8 | 2.5 | 17.0 | 0.5 |
| 1 4 −4 | 1.9516 | 46.50 | 2 | 746.6 | 23.1 | 254.1 | 100.0 |
| 2 1 −1 | 1.9507 | 46.52 | 2 | 114.9 | 0.5 | 45.1 | 3.1 |
| 0 4 −5 | 1.9419 | 46.74 | 2 | 133.3 | 0.7 | 86.6 | 11.5 |
| 1 4 3 | 1.9404 | 46.78 | 2 | 616.3 | 15.5 | 217.2 | 72.3 |
| 2 1 0 | 1.9347 | 46.92 | 2 | 88.6 | 0.3 | 40.7 | 2.5 |
| 0 3 −6 | 1.9254 | 47.16 | 2 | 39.1 | 0.1 | 41.2 | 2.6 |
| −1 4 4 | 1.9250 | 47.18 | 2 | 679.0 | 18.5 | 233.8 | 82.6 |
| 0 0 7 | 1.9109 | 47.54 | 2 | 587.0 | 13.6 | 209.6 | 65.5 |
| 0 4 5 | 1.8993 | 47.85 | 2 | 164.5 | 1.0 | 45.3 | 3.0 |
| 0 3 6 | 1.8879 | 48.16 | 2 | 84.2 | 0.3 | 58.1 | 4.9 |
| −2 2 1 | 1.8679 | 48.71 | 2 | 87.8 | 0.3 | 45.2 | 2.9 |
| 2 2 −1 | 1.8642 | 48.81 | 2 | 102.3 | 0.4 | 41.3 | 2.4 |
| −2 2 2 | 1.8432 | 49.41 | 2 | 192.9 | 1.3 | 58.3 | 4.7 |
| 1 −4 4 | 1.8294 | 49.80 | 2 | 338.1 | 4.0 | 61.6 | 5.2 |
| 0 2 −7 | 1.8182 | 50.13 | 2 | 216.5 | 1.6 | 79.7 | 8.7 |
| 0 6 1 | 1.8161 | 50.20 | 2 | 94.8 | 0.3 | 42.5 | 2.5 |
| 1 4 4 | 1.7939 | 50.86 | 2 | 251.2 | 2.1 | 72.7 | 7.0 |
| 0 2 7 | 1.7934 | 50.87 | 2 | 174.8 | 1.0 | 51.1 | 3.5 |
| −1 4 5 | 1.7774 | 51.36 | 2 | 60.2 | 0.1 | 50.2 | 3.3 |
| 0 6 2 | 1.7629 | 51.82 | 2 | 166.5 | 0.9 | 51.2 | 3.4 |
| 1 −2 6 | 1.7585 | 51.96 | 2 | 491.9 | 7.8 | 71.8 | 6.6 |
| 0 4 −6 | 1.7529 | 52.14 | 2 | 312.0 | 3.1 | 52.4 | 3.5 |
| 2 −2 2 | 1.7395 | 52.57 | 2 | 455.3 | 6.5 | 71.0 | 6.4 |
| 1 2 6 | 1.7362 | 52.68 | 2 | 503.3 | 7.9 | 64.0 | 5.1 |
| 1 2 −7 | 1.7304 | 52.87 | 2 | 506.4 | 7.9 | 69.5 | 6.0 |
| 2 2 2 | 1.7272 | 52.97 | 2 | 474.9 | 6.9 | 87.9 | 9.6 |
| −2 3 2 | 1.7266 | 52.99 | 2 | 91.3 | 0.3 | 49.7 | 3.1 |
| 0 4 6 | 1.7153 | 53.37 | 2 | 305.2 | 2.8 | 72.9 | 6.5 |
| 0 6 −3 | 1.7132 | 53.44 | 2 | 417.6 | 5.3 | 62.6 | 4.8 |
| 2 2 −4 | 1.7128 | 53.45 | 2 | 578.8 | 10.1 | 95.3 | 11.2 |
| −1 2 7 | 1.7120 | 53.48 | 2 | 498.5 | 7.5 | 65.8 | 5.3 |
| −2 2 4 | 1.7066 | 53.66 | 2 | 586.0 | 10.3 | 93.1 | 10.6 |
| 0 6 3 | 1.6866 | 54.35 | 2 | 508.1 | 7.5 | 86.0 | 8.8 |
| 0 3 7 | 1.6805 | 54.57 | 2 | 111.6 | 0.4 | 46.9 | 2.6 |
| −2 3 3 | 1.6792 | 54.61 | 2 | 86.5 | 0.2 | 49.1 | 2.9 |
| 0 0 8 | 1.6721 | 54.86 | 2 | 187.2 | 1.0 | 54.4 | 3.5 |
| 1 −6 0 | 1.6698 | 54.94 | 2 | 513.0 | 7.5 | 95.1 | 10.6 |
| 1 6 −1 | 1.6641 | 55.15 | 2 | 503.1 | 7.1 | 99.3 | 11.5 |
| −1 6 1 | 1.6638 | 55.16 | 2 | 379.9 | 4.1 | 58.2 | 4.0 |
| 1 6 0 | 1.6617 | 55.23 | 2 | 448.4 | 5.6 | 77.0 | 6.9 |
| 1 4 5 | 1.6506 | 55.64 | 2 | 153.7 | 0.6 | 64.0 | 4.7 |
| 1 −6 1 | 1.6501 | 55.66 | 2 | 222.6 | 1.4 | 46.8 | 2.5 |
| 2 −2 3 | 1.6496 | 55.67 | 2 | 416.6 | 4.8 | 73.5 | 6.2 |
| 1 0 7 | 1.6392 | 56.06 | 2 | 222.3 | 1.3 | 51.0 | 3.0 |
| 2 2 3 | 1.6365 | 56.16 | 2 | 400.7 | 4.3 | 77.6 | 6.8 |
| −1 4 6 | 1.6343 | 56.24 | 2 | 149.0 | 0.6 | 47.9 | 2.6 |
| −1 6 2 | 1.6330 | 56.29 | 2 | 134.3 | 0.5 | 46.8 | 2.5 |
| 0 6 −4 | 1.6264 | 56.54 | 2 | 497.0 | 6.6 | 76.4 | 6.5 |
| 2 2 −5 | 1.6203 | 56.77 | 2 | 316.8 | 2.6 | 69.2 | 5.3 |
| −2 2 5 | 1.6125 | 57.07 | 2 | 258.9 | 1.7 | 62.0 | 4.2 |
| −2 4 1 | 1.6124 | 57.08 | 2 | 316.5 | 2.6 | 55.3 | 3.4 |
| 2 4 −1 | 1.6077 | 57.26 | 2 | 376.0 | 3.6 | 29.4 | 1.0 |
| 1 −6 2 | 1.6074 | 57.27 | 2 | 265.9 | 1.8 | 90.6 | 9.0 |
| 2 −4 0 | 1.6064 | 57.31 | 2 | 445.3 | 5.1 | 64.9 | 4.6 |
| 2 4 0 | 1.5969 | 57.68 | 2 | 351.3 | 3.1 | 26.2 | 0.7 |
| 0 6 4 | 1.5963 | 57.71 | 2 | 405.9 | 4.2 | 69.0 | 5.2 |
| 0 4 −7 | 1.5873 | 58.06 | 2 | 383.6 | 3.7 | 26.5 | 0.8 |
| −1 6 3 | 1.5813 | 58.30 | 2 | 48.3 | 0.1 | 47.2 | 2.4 |
| 1 −2 7 | 1.5806 | 58.33 | 2 | 338.2 | 2.8 | 56.0 | 3.4 |
| 2 −3 3 | 1.5673 | 58.87 | 2 | 114.4 | 0.3 | 52.7 | 2.9 |
| 2 4 1 | 1.5644 | 58.99 | 2 | 136.2 | 0.4 | 48.8 | 2.5 |
| 1 2 7 | 1.5621 | 59.09 | 2 | 301.3 | 2.2 | 68.8 | 5.0 |
| 1 2 −8 | 1.5573 | 59.29 | 2 | 363.4 | 3.1 | 77.6 | 6.3 |
| 0 4 7 | 1.5547 | 59.40 | 2 | 426.8 | 4.3 | 36.7 | 1.4 |
| 1 −4 6 | 1.5471 | 59.72 | 2 | 124.2 | 0.4 | 51.2 | 2.7 |
| 1 −6 3 | 1.5467 | 59.74 | 2 | 153.8 | 0.6 | 68.7 | 4.9 |
| −1 2 8 | 1.5415 | 59.96 | 2 | 342.6 | 2.7 | 81.1 | 6.7 |
| 1 6 3 | 1.5209 | 60.86 | 2 | 178.2 | 0.7 | 54.2 | 2.9 |
| −2 2 6 | 1.5126 | 61.23 | 2 | 131.4 | 0.4 | 61.0 | 3.7 |
| 2 0 5 | 1.4969 | 61.94 | 2 | 412.9 | 3.7 | 102.2 | 10.2 |
| 0 1 −9 | 1.4773 | 62.86 | 2 | 114.8 | 0.3 | 53.3 | 2.7 |
| 2 −4 3 | 1.4695 | 63.23 | 2 | 113.2 | 0.3 | 56.9 | 3.1 |
| 2 0 −7 | 1.4669 | 63.35 | 2 | 459.2 | 4.3 | 98.0 | 9.1 |
| 1 7 0 | 1.4598 | 63.70 | 2 | 82.2 | 0.1 | 54.5 | 2.8 |
| 1 0 −9 | 1.4526 | 64.05 | 2 | 196.5 | 0.8 | 70.2 | 4.6 |
| 2 −2 5 | 1.4510 | 64.13 | 2 | 129.7 | 0.3 | 72.7 | 4.9 |
| 2 4 −5 | 1.4469 | 64.33 | 2 | 138.2 | 0.4 | 65.1 | 3.9 |
| 0 2 −9 | 1.4432 | 64.52 | 2 | 288.8 | 1.6 | 54.4 | 2.7 |
| 1 7 1 | 1.4407 | 64.64 | 2 | 88.6 | 0.2 | 54.5 | 2.7 |
| 1 −4 7 | 1.4227 | 65.56 | 2 | 206.1 | 0.8 | 59.7 | 3.2 |
| −2 2 7 | 1.4133 | 66.06 | 2 | 77.9 | 0.1 | 70.0 | 4.4 |
| 2 0 6 | 1.3903 | 67.29 | 2 | 567.7 | 5.8 | 210.5 | 38.5 |
| 0 8 0 | 1.3790 | 67.92 | 2 | 635.6 | 7.2 | 212.3 | 38.6 |
| 2 4 −6 | 1.3758 | 68.10 | 2 | 22.0 | 0.0 | 60.5 | 3.1 |
| 0 8 −1 | 1.3748 | 68.15 | 2 | 351.2 | 2.2 | 112.3 | 10.7 |
| 2 0 −8 | 1.3622 | 68.87 | 2 | 557.0 | 5.3 | 227.7 | 43.6 |
| 2 −2 6 | 1.3540 | 69.35 | 2 | 60.9 | 0.1 | 62.8 | 3.3 |

### Limits

Texture, absorption, anomalous scattering and diffuse scattering are left out. No separate long-range electric term is added to the phonons, so the splitting of longitudinal from transverse optical modes is missing at Γ and rough near it.

## Local structure and the atoms' vibrations of polymorph S3

The potential here is PET-OMat (pet-omat-s v1.0.0), an open one that learned PBE and covers these elements. It has no spin–orbit coupling, and no bar covers that. Th is given a mass of 232.04, and the heat and damage of radioactive decay are left out.

Total scattering and X-ray absorption fine structure see distances between atoms, blurred by vibration. Neighbours tend to move together, so the blur is less than their separate motions would give. For two atoms joined by the unit vector d, the mean square relative displacement is σ² = d·U₁·d + d·U₂·d − 2⟨(d·u₁)(d·u₂)⟩, where U is an atom's own mean square displacement and the last term is summed over all the phonons with their phases.

### Polymorph S3

The phonons are PET-OMat's, from a supercell of 420 atoms and a mesh of 16×6×4 wave vectors. Distances are those of its static structure, with no thermal expansion.

#### Near contacts

Each row is a set of contacts that symmetry makes equal, in the first shell of its two elements. Two elements are listed if their shortest distance is within 1.25 times the larger of their nearest-neighbour distances. A shell ends at the widest gap in their distances that begins within 1.35 times the shortest. σ² is in Å². The last column is the share of the two atoms' separate motion at 300 K that their moving together removes.

| Pair | Length (Å) | In the primitive cell | σ² at 20 K | σ² at 100 K | σ² at 200 K | σ² at 300 K | σ² at 450 K | σ² at 600 K | Correlation |
| --- | --- | --- | --- | --- | --- | --- | --- | --- | --- |
| Sc–O | 2.032 | 1 | 0.0031 | 0.0033 | 0.0039 | 0.0048 | 0.0064 | 0.0081 | 57% |
| Sc–O | 2.038 | 1 | 0.0030 | 0.0030 | 0.0033 | 0.0038 | 0.0049 | 0.0061 | 65% |
| Sc–O | 2.053 | 1 | 0.0032 | 0.0032 | 0.0036 | 0.0043 | 0.0057 | 0.0072 | 63% |
| Sc–O | 2.070 | 1 | 0.0030 | 0.0031 | 0.0034 | 0.0040 | 0.0052 | 0.0065 | 54% |
| Sc–O | 2.085 | 1 | 0.0033 | 0.0034 | 0.0039 | 0.0047 | 0.0063 | 0.0079 | 54% |
| Sc–O | 2.091 | 1 | 0.0035 | 0.0036 | 0.0042 | 0.0052 | 0.0070 | 0.0089 | 46% |
| Sc–O | 2.095 | 1 | 0.0038 | 0.0039 | 0.0046 | 0.0058 | 0.0078 | 0.0099 | 51% |
| Sc–O | 2.096 | 1 | 0.0034 | 0.0035 | 0.0040 | 0.0048 | 0.0063 | 0.0080 | 54% |
| Sc–O | 2.105 | 1 | 0.0037 | 0.0038 | 0.0046 | 0.0058 | 0.0078 | 0.0100 | 53% |
| Sc–O | 2.110 | 1 | 0.0034 | 0.0035 | 0.0041 | 0.0050 | 0.0066 | 0.0084 | 52% |
| Sc–O | 2.141 | 1 | 0.0036 | 0.0037 | 0.0043 | 0.0053 | 0.0071 | 0.0091 | 50% |
| Sc–O | 2.148 | 1 | 0.0038 | 0.0039 | 0.0046 | 0.0056 | 0.0076 | 0.0097 | 47% |
| Sc–O | 2.150 | 1 | 0.0039 | 0.0040 | 0.0048 | 0.0060 | 0.0081 | 0.0103 | 38% |
| Sc–O | 2.151 | 1 | 0.0041 | 0.0045 | 0.0057 | 0.0074 | 0.0102 | 0.0132 | 47% |
| Sc–O | 2.157 | 1 | 0.0041 | 0.0043 | 0.0052 | 0.0066 | 0.0090 | 0.0116 | 41% |
| Sc–O | 2.161 | 1 | 0.0038 | 0.0039 | 0.0047 | 0.0059 | 0.0080 | 0.0102 | 52% |
| Sc–O | 2.167 | 1 | 0.0041 | 0.0044 | 0.0055 | 0.0070 | 0.0097 | 0.0125 | 36% |
| Sc–O | 2.168 | 1 | 0.0040 | 0.0042 | 0.0052 | 0.0066 | 0.0090 | 0.0116 | 36% |
| Sc–O | 2.178 | 1 | 0.0036 | 0.0038 | 0.0044 | 0.0054 | 0.0073 | 0.0093 | 45% |
| Sc–O | 2.202 | 1 | 0.0046 | 0.0048 | 0.0062 | 0.0080 | 0.0111 | 0.0144 | 27% |
| Sc–O | 2.233 | 1 | 0.0052 | 0.0057 | 0.0077 | 0.0102 | 0.0144 | 0.0188 | 24% |
| Sc–O | 2.268 | 1 | 0.0064 | 0.0077 | 0.0113 | 0.0156 | 0.0225 | 0.0296 | 16% |
| Sc–O | 2.470 | 1 | 0.0060 | 0.0073 | 0.0108 | 0.0150 | 0.0215 | 0.0283 | −11% |
| Pd–O | 1.993 | 1 | 0.0023 | 0.0023 | 0.0024 | 0.0027 | 0.0034 | 0.0042 | 71% |
| Pd–O | 2.012 | 1 | 0.0024 | 0.0024 | 0.0026 | 0.0030 | 0.0038 | 0.0047 | 70% |
| Pd–O | 2.020 | 1 | 0.0025 | 0.0026 | 0.0028 | 0.0034 | 0.0043 | 0.0054 | 68% |
| Pd–O | 2.023 | 1 | 0.0024 | 0.0024 | 0.0026 | 0.0030 | 0.0038 | 0.0048 | 67% |
| Pd–O | 2.023 | 1 | 0.0023 | 0.0024 | 0.0025 | 0.0029 | 0.0037 | 0.0046 | 66% |
| Pd–O | 2.026 | 1 | 0.0024 | 0.0024 | 0.0026 | 0.0030 | 0.0038 | 0.0047 | 67% |
| Pd–O | 2.027 | 1 | 0.0023 | 0.0023 | 0.0025 | 0.0029 | 0.0037 | 0.0046 | 66% |
| Pd–O | 2.032 | 1 | 0.0027 | 0.0028 | 0.0030 | 0.0036 | 0.0047 | 0.0059 | 72% |
| Pd–O | 2.032 | 1 | 0.0024 | 0.0024 | 0.0026 | 0.0030 | 0.0039 | 0.0048 | 68% |
| Pd–O | 2.035 | 1 | 0.0025 | 0.0025 | 0.0028 | 0.0033 | 0.0042 | 0.0052 | 73% |
| Pd–O | 2.040 | 1 | 0.0024 | 0.0024 | 0.0027 | 0.0031 | 0.0039 | 0.0049 | 65% |
| Pd–O | 2.058 | 1 | 0.0028 | 0.0029 | 0.0033 | 0.0040 | 0.0052 | 0.0066 | 60% |
| Pd–O | 2.061 | 1 | 0.0028 | 0.0029 | 0.0034 | 0.0041 | 0.0055 | 0.0069 | 64% |
| Pd–O | 2.084 | 1 | 0.0029 | 0.0030 | 0.0034 | 0.0041 | 0.0054 | 0.0069 | 63% |
| Pd–O | 2.107 | 1 | 0.0029 | 0.0030 | 0.0034 | 0.0042 | 0.0056 | 0.0071 | 62% |
| Pd–O | 2.224 | 1 | 0.0041 | 0.0045 | 0.0060 | 0.0080 | 0.0112 | 0.0145 | 37% |
| Th–O | 2.341 | 1 | 0.0029 | 0.0031 | 0.0037 | 0.0047 | 0.0063 | 0.0081 | 46% |
| Th–O | 2.345 | 1 | 0.0029 | 0.0031 | 0.0038 | 0.0048 | 0.0066 | 0.0084 | 49% |
| Th–O | 2.349 | 1 | 0.0029 | 0.0031 | 0.0039 | 0.0050 | 0.0068 | 0.0087 | 42% |
| Th–O | 2.360 | 1 | 0.0031 | 0.0033 | 0.0041 | 0.0052 | 0.0071 | 0.0091 | 41% |
| Th–O | 2.364 | 1 | 0.0033 | 0.0036 | 0.0046 | 0.0059 | 0.0081 | 0.0105 | 44% |
| Th–O | 2.369 | 1 | 0.0029 | 0.0031 | 0.0039 | 0.0049 | 0.0067 | 0.0086 | 40% |
| Th–O | 2.373 | 1 | 0.0032 | 0.0034 | 0.0043 | 0.0055 | 0.0075 | 0.0097 | 39% |
| Th–O | 2.374 | 1 | 0.0029 | 0.0032 | 0.0040 | 0.0051 | 0.0070 | 0.0089 | 41% |
| Th–O | 2.384 | 1 | 0.0032 | 0.0035 | 0.0044 | 0.0056 | 0.0078 | 0.0100 | 37% |
| Th–O | 2.384 | 1 | 0.0032 | 0.0035 | 0.0044 | 0.0056 | 0.0077 | 0.0100 | 38% |
| Th–O | 2.386 | 1 | 0.0037 | 0.0041 | 0.0054 | 0.0072 | 0.0101 | 0.0131 | 40% |
| Th–O | 2.387 | 1 | 0.0032 | 0.0033 | 0.0040 | 0.0051 | 0.0070 | 0.0089 | 46% |
| Th–O | 2.390 | 1 | 0.0030 | 0.0033 | 0.0043 | 0.0055 | 0.0076 | 0.0098 | 38% |
| Th–O | 2.397 | 1 | 0.0033 | 0.0035 | 0.0045 | 0.0058 | 0.0079 | 0.0103 | 39% |
| Th–O | 2.399 | 1 | 0.0034 | 0.0036 | 0.0046 | 0.0060 | 0.0083 | 0.0107 | 36% |
| Th–O | 2.400 | 1 | 0.0034 | 0.0037 | 0.0047 | 0.0061 | 0.0084 | 0.0109 | 32% |
| Th–O | 2.403 | 1 | 0.0036 | 0.0040 | 0.0053 | 0.0070 | 0.0099 | 0.0128 | 36% |
| Th–O | 2.408 | 1 | 0.0035 | 0.0038 | 0.0048 | 0.0063 | 0.0088 | 0.0114 | 34% |
| Th–O | 2.411 | 1 | 0.0034 | 0.0038 | 0.0049 | 0.0063 | 0.0088 | 0.0114 | 34% |
| Th–O | 2.414 | 1 | 0.0035 | 0.0038 | 0.0049 | 0.0063 | 0.0088 | 0.0114 | 31% |
| Th–O | 2.415 | 1 | 0.0035 | 0.0038 | 0.0049 | 0.0064 | 0.0090 | 0.0116 | 31% |
| Th–O | 2.416 | 1 | 0.0035 | 0.0039 | 0.0050 | 0.0066 | 0.0092 | 0.0119 | 29% |
| Th–O | 2.417 | 1 | 0.0035 | 0.0038 | 0.0049 | 0.0065 | 0.0090 | 0.0117 | 31% |
| Th–O | 2.417 | 1 | 0.0035 | 0.0038 | 0.0049 | 0.0064 | 0.0089 | 0.0116 | 30% |
| Th–O | 2.418 | 1 | 0.0035 | 0.0038 | 0.0048 | 0.0062 | 0.0086 | 0.0111 | 41% |
| Th–O | 2.418 | 1 | 0.0035 | 0.0037 | 0.0047 | 0.0061 | 0.0084 | 0.0109 | 45% |
| Th–O | 2.422 | 1 | 0.0030 | 0.0033 | 0.0041 | 0.0052 | 0.0071 | 0.0091 | 44% |
| Th–O | 2.423 | 1 | 0.0034 | 0.0037 | 0.0048 | 0.0062 | 0.0086 | 0.0111 | 31% |
| Th–O | 2.424 | 1 | 0.0036 | 0.0038 | 0.0049 | 0.0063 | 0.0088 | 0.0114 | 38% |
| Th–O | 2.424 | 1 | 0.0035 | 0.0037 | 0.0047 | 0.0061 | 0.0084 | 0.0109 | 40% |
| Th–O | 2.427 | 1 | 0.0036 | 0.0039 | 0.0051 | 0.0067 | 0.0094 | 0.0121 | 28% |
| Th–O | 2.427 | 1 | 0.0035 | 0.0040 | 0.0055 | 0.0073 | 0.0102 | 0.0133 | 28% |
| Th–O | 2.429 | 1 | 0.0036 | 0.0039 | 0.0051 | 0.0067 | 0.0093 | 0.0121 | 29% |
| Th–O | 2.430 | 1 | 0.0036 | 0.0039 | 0.0052 | 0.0068 | 0.0095 | 0.0123 | 29% |
| Th–O | 2.431 | 1 | 0.0035 | 0.0039 | 0.0050 | 0.0066 | 0.0092 | 0.0119 | 30% |
| Th–O | 2.432 | 1 | 0.0034 | 0.0036 | 0.0046 | 0.0060 | 0.0083 | 0.0107 | 38% |
| Th–O | 2.433 | 1 | 0.0033 | 0.0037 | 0.0048 | 0.0062 | 0.0087 | 0.0112 | 42% |
| Th–O | 2.434 | 1 | 0.0036 | 0.0040 | 0.0052 | 0.0069 | 0.0096 | 0.0125 | 28% |
| Th–O | 2.434 | 1 | 0.0035 | 0.0038 | 0.0047 | 0.0061 | 0.0085 | 0.0110 | 40% |
| Th–O | 2.439 | 1 | 0.0036 | 0.0039 | 0.0051 | 0.0067 | 0.0093 | 0.0121 | 29% |
| Th–O | 2.441 | 1 | 0.0036 | 0.0040 | 0.0052 | 0.0068 | 0.0095 | 0.0124 | 27% |
| Th–O | 2.441 | 1 | 0.0037 | 0.0041 | 0.0053 | 0.0070 | 0.0098 | 0.0128 | 29% |
| Th–O | 2.447 | 1 | 0.0036 | 0.0040 | 0.0053 | 0.0069 | 0.0097 | 0.0126 | 29% |
| Th–O | 2.448 | 1 | 0.0036 | 0.0039 | 0.0050 | 0.0066 | 0.0091 | 0.0118 | 35% |
| Th–O | 2.450 | 1 | 0.0039 | 0.0045 | 0.0061 | 0.0082 | 0.0116 | 0.0152 | 25% |
| Th–O | 2.451 | 1 | 0.0037 | 0.0041 | 0.0054 | 0.0072 | 0.0101 | 0.0131 | 25% |
| Th–O | 2.454 | 1 | 0.0037 | 0.0040 | 0.0053 | 0.0070 | 0.0098 | 0.0128 | 28% |
| Th–O | 2.454 | 1 | 0.0040 | 0.0048 | 0.0068 | 0.0092 | 0.0131 | 0.0171 | 26% |
| Th–O | 2.457 | 1 | 0.0039 | 0.0044 | 0.0059 | 0.0079 | 0.0112 | 0.0145 | 28% |
| Th–O | 2.458 | 1 | 0.0036 | 0.0040 | 0.0053 | 0.0069 | 0.0097 | 0.0126 | 25% |
| Th–O | 2.458 | 1 | 0.0037 | 0.0041 | 0.0054 | 0.0071 | 0.0100 | 0.0129 | 32% |
| Th–O | 2.461 | 1 | 0.0040 | 0.0046 | 0.0063 | 0.0084 | 0.0119 | 0.0155 | 22% |
| Th–O | 2.466 | 1 | 0.0039 | 0.0045 | 0.0062 | 0.0083 | 0.0117 | 0.0152 | 24% |
| Th–O | 2.466 | 1 | 0.0039 | 0.0044 | 0.0060 | 0.0081 | 0.0114 | 0.0149 | 24% |
| Th–O | 2.470 | 1 | 0.0037 | 0.0041 | 0.0054 | 0.0072 | 0.0101 | 0.0131 | 28% |
| Th–O | 2.479 | 1 | 0.0040 | 0.0045 | 0.0060 | 0.0081 | 0.0114 | 0.0149 | 25% |
| Th–O | 2.481 | 1 | 0.0039 | 0.0044 | 0.0060 | 0.0081 | 0.0114 | 0.0149 | 23% |
| Th–O | 2.496 | 1 | 0.0038 | 0.0043 | 0.0059 | 0.0079 | 0.0111 | 0.0144 | 23% |
| Th–O | 2.499 | 1 | 0.0040 | 0.0044 | 0.0059 | 0.0079 | 0.0111 | 0.0145 | 30% |
| Th–O | 2.500 | 1 | 0.0040 | 0.0046 | 0.0063 | 0.0084 | 0.0119 | 0.0156 | 20% |
| Th–O | 2.500 | 1 | 0.0043 | 0.0050 | 0.0071 | 0.0097 | 0.0138 | 0.0181 | 18% |
| Th–O | 2.644 | 1 | 0.0038 | 0.0046 | 0.0065 | 0.0088 | 0.0125 | 0.0163 | 22% |
| Th–O | 2.793 | 1 | 0.0066 | 0.0098 | 0.0163 | 0.0235 | 0.0345 | 0.0456 | −18% |

Where a shell is narrow, a measurement sees its thermal σ² and the static variance of its lengths added together. By kind, and split at any gap of over 0.2 Å, these are:

| Pair | Contacts in the primitive cell | Mean length (Å) | Static variance (Å²) | Thermal σ² at 20 K (Å²) | At 300 K | Range of lengths (Å) | Range of σ² at 300 K |
| --- | --- | --- | --- | --- | --- | --- | --- |
| Sc–O from 2.03 Å | 22 | 2.132 | 0.0035 | 0.0038 | 0.0063 | 2.032 to 2.268 | 0.0038 to 0.0156 |
| Sc–O from 2.47 Å | 1 | 2.470 | 0.0000 | 0.0060 | 0.0150 | 2.470 to 2.470 | 0.0150 to 0.0150 |
| Pd–O | 16 | 2.050 | 0.0027 | 0.0026 | 0.0036 | 1.993 to 2.224 | 0.0027 to 0.0080 |
| Th–O | 63 | 2.434 | 0.0042 | 0.0036 | 0.0069 | 2.341 to 2.793 | 0.0047 to 0.0235 |

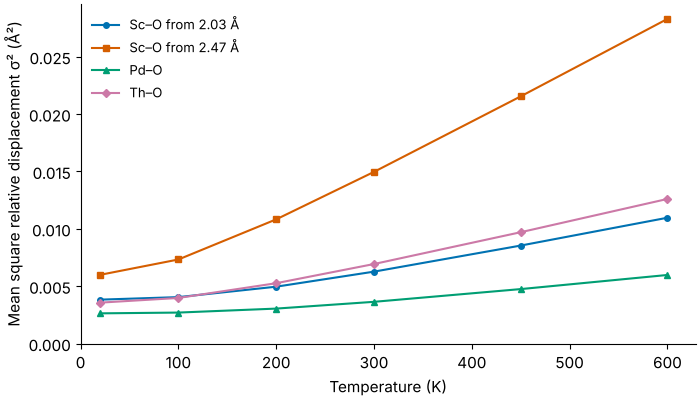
The mean σ² of each kind of near contact in S3. A stiff bond has a small value that rises slowly.

#### Pair distribution

Every pair within 13.5 Å adds a Gaussian of variance σ² at its distance. With ρᵢⱼ(r) the pairs of two elements per Å and per atom, each counted from both of its atoms, ρ the atoms per Å³ and w an element's weight, G(r) = Σ wᵢ·wⱼ·ρᵢⱼ(r)/(⟨w⟩²·r) − 4πr·ρ. Here ρ = 1/14.135. For X-rays w is taken as the atomic number, and for neutrons it is the natural element's scattering length in pymatgen's table. At 300 K, in 1/Å²:

| r (Å) | X-rays | neutrons |
| --- | --- | --- |
| 1.20 | −1.07 | −1.07 |
| 1.30 | −1.16 | −1.16 |
| 1.40 | −1.24 | −1.24 |
| 1.50 | −1.33 | −1.33 |
| 1.60 | −1.42 | −1.42 |
| 1.70 | −1.51 | −1.51 |
| 1.80 | −1.60 | −1.60 |
| 1.90 | −1.58 | −1.45 |
| 2.00 | −0.69 | 0.75 |
| 2.10 | −0.87 | 1.71 |
| 2.20 | −1.39 | 0.28 |
| 2.30 | 0.02 | 1.03 |
| 2.40 | 2.58 | 3.99 |
| 2.50 | 0.93 | 1.92 |
| 2.60 | −1.46 | −0.66 |
| 2.70 | −1.96 | −0.20 |
| 2.80 | −1.82 | 0.41 |
| 2.90 | −1.83 | −0.55 |
| 3.00 | −1.88 | −1.36 |
| 3.10 | −1.81 | −1.51 |
| 3.20 | −0.20 | −1.29 |
| 3.30 | −0.64 | −1.42 |
| 3.40 | −1.59 | −1.63 |
| 3.50 | −1.48 | −1.36 |
| 3.60 | −1.73 | −1.43 |
| 3.70 | −1.89 | −1.30 |
| 3.80 | −0.41 | −0.66 |
| 3.90 | 13.17 | 3.28 |
| 4.00 | 20.11 | 5.21 |
| 4.10 | 4.01 | 0.94 |
| 4.20 | −2.26 | −1.00 |
| 4.30 | −2.35 | −0.83 |
| 4.40 | −1.49 | 0.13 |
| 4.50 | −0.12 | 2.11 |
| 4.60 | 1.69 | 4.78 |
| 4.70 | 1.04 | 4.23 |
| 4.80 | −1.57 | 1.03 |
| 4.90 | −2.92 | −1.16 |
| 5.00 | −3.10 | −2.31 |
| 5.10 | −3.01 | −2.66 |
| 5.20 | −2.89 | −2.56 |
| 5.30 | −2.62 | −2.32 |
| 5.40 | −1.79 | −1.92 |
| 5.50 | 0.65 | −1.28 |
| 5.60 | 1.29 | −1.21 |
| 5.70 | −0.55 | −1.70 |
| 5.80 | −2.40 | −1.72 |
| 5.90 | −1.60 | −0.51 |
| 6.00 | 0.16 | 1.83 |
| 6.10 | 0.78 | 3.71 |
| 6.20 | −0.34 | 3.06 |
| 6.30 | −1.34 | 1.11 |
| 6.40 | −1.10 | −0.30 |
| 6.50 | −1.88 | −1.09 |
| 6.60 | −2.63 | −1.39 |
| 6.70 | 0.88 | −0.38 |
| 6.80 | 10.60 | 2.22 |
| 6.90 | 11.39 | 2.37 |
| 7.00 | 2.27 | 0.04 |
| 7.10 | −1.03 | −0.13 |
| 7.20 | −0.65 | 0.87 |
| 7.30 | −0.84 | 0.55 |
| 7.40 | −2.15 | −1.06 |
| 7.50 | −3.54 | −2.46 |
| 7.60 | −3.86 | −2.82 |
| 7.70 | −3.07 | −2.39 |
| 7.80 | −0.37 | −1.37 |
| 7.90 | 3.86 | 0.20 |
| 8.00 | 2.39 | 0.56 |

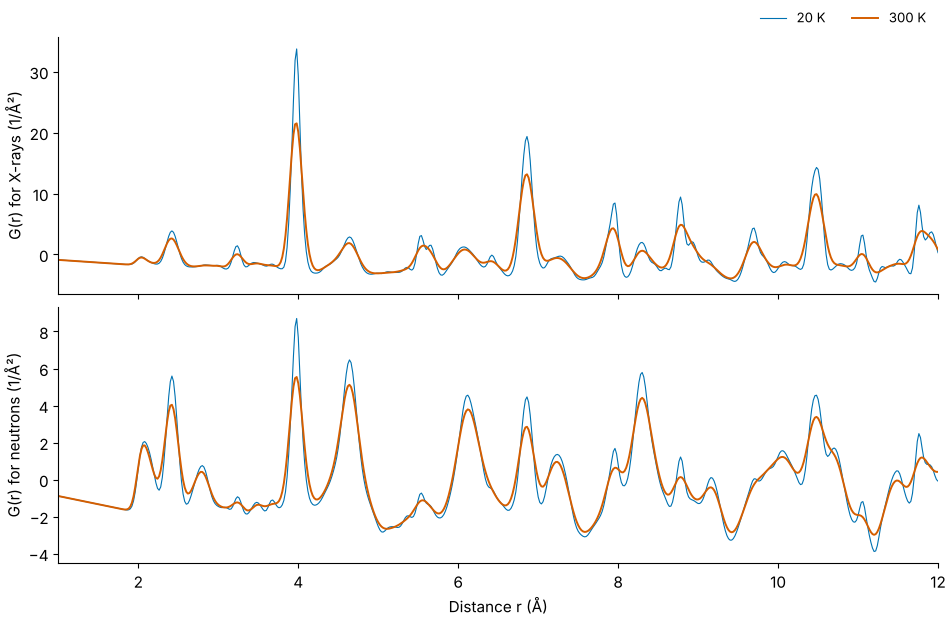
The reduced pair distribution function of S3 at 20 and 300 K, weighted for X-rays and for neutrons. The peaks' widths come from harmonic vibration alone, with no instrument's blur.

#### Kinetic energies and isotopes

An atom's kinetic energy K is half of its share of every mode's energy, and its mean force constant is its mass times its mean square angular frequency. K exceeds the classical 3kT/2 by an amount that, when hot, goes as the force constant over the mass, so among one element's sites the stiffest draws the heavy isotopes most. Modes too soft to count elsewhere are given their classical energy here. For a nominal isotope one unit heavier than the element's mean mass m, whether or not it has one, ln β = (K/kT − 3/2)/(m + 1), to first order in the mass. For the first site below at 300 K that is (49.126/25.852 − 1.5)/(16.00 + 1) = 23.55×10⁻³. Between two phases at equilibrium the difference of their 1000 ln β is the vibrational part of the fractionation, per thousand. In the heaviest elements the nucleus's size matters more.

| Element | Atoms | Nearest neighbour (Å) | K at 20 K (meV) | K at 300 K | K at 600 K | Force constant (N/m) | 1000 ln β at 300 K | At 600 K |
| --- | --- | --- | --- | --- | --- | --- | --- | --- |
| O | 1 | 2.399 | 34.517 | 49.126 | 82.996 | 141 | 23.55 | 6.19 |
| O | 1 | 2.397 | 35.720 | 49.803 | 83.369 | 150 | 25.09 | 6.61 |
| O | 1 | 2.026 | 36.965 | 50.885 | 84.006 | 168 | 27.55 | 7.34 |
| O | 1 | 2.070 | 37.133 | 50.948 | 84.025 | 168 | 27.69 | 7.36 |
| O | 1 | 2.364 | 34.815 | 49.313 | 83.099 | 143 | 23.97 | 6.31 |
| O | 1 | 2.032 | 34.137 | 49.336 | 83.128 | 144 | 24.02 | 6.34 |
| O | 1 | 2.384 | 34.921 | 49.335 | 83.108 | 143 | 24.02 | 6.32 |
| O | 1 | 2.032 | 37.650 | 51.099 | 84.102 | 170 | 28.04 | 7.45 |
| O | 1 | 2.417 | 34.830 | 49.282 | 83.079 | 143 | 23.90 | 6.28 |
| O | 1 | 2.384 | 35.018 | 49.384 | 83.134 | 144 | 24.13 | 6.35 |
| O | 1 | 2.023 | 38.501 | 51.805 | 84.510 | 181 | 29.64 | 7.91 |
| O | 1 | 2.416 | 34.209 | 48.930 | 82.886 | 138 | 23.10 | 6.06 |
| O | 1 | 2.053 | 40.627 | 52.848 | 85.068 | 195 | 32.02 | 8.55 |
| O | 1 | 2.040 | 37.405 | 50.956 | 84.026 | 168 | 27.71 | 7.36 |
| O | 1 | 1.993 | 42.075 | 53.774 | 85.580 | 209 | 34.12 | 9.13 |
| O | 1 | 2.150 | 32.450 | 48.136 | 82.469 | 127 | 21.29 | 5.59 |
| O | 1 | 2.400 | 35.097 | 49.461 | 83.181 | 145 | 24.31 | 6.40 |
| O | 1 | 2.027 | 33.094 | 49.659 | 83.421 | 153 | 24.76 | 6.67 |
| O | 1 | 2.038 | 35.742 | 50.032 | 83.515 | 154 | 25.61 | 6.78 |
| O | 1 | 2.085 | 38.051 | 51.335 | 84.227 | 173 | 28.57 | 7.59 |
| O | 1 | 2.091 | 35.198 | 49.826 | 83.410 | 152 | 25.14 | 6.66 |
| O | 1 | 2.105 | 33.482 | 49.042 | 82.993 | 141 | 23.36 | 6.19 |
| O | 1 | 2.012 | 41.301 | 53.298 | 85.312 | 202 | 33.04 | 8.82 |
| O | 1 | 2.202 | 37.046 | 50.586 | 83.803 | 162 | 26.87 | 7.11 |
| O | 1 | 2.095 | 30.512 | 47.773 | 82.299 | 123 | 20.47 | 5.40 |
| O | 1 | 2.023 | 38.644 | 51.698 | 84.438 | 179 | 29.40 | 7.83 |
| Sc | 1 | 2.038 | 26.486 | 45.734 | 81.200 | 264 | 5.86 | 1.53 |
| Sc | 1 | 2.091 | 24.313 | 44.286 | 80.401 | 205 | 4.64 | 1.20 |
| Sc | 1 | 2.085 | 24.074 | 44.278 | 80.401 | 205 | 4.63 | 1.20 |
| Sc | 1 | 2.032 | 24.568 | 44.588 | 80.572 | 218 | 4.89 | 1.27 |
| Pd | 1 | 2.012 | 18.206 | 42.548 | 79.525 | 338 | 1.36 | 0.35 |
| Pd | 1 | 2.058 | 15.474 | 41.320 | 78.860 | 222 | 0.92 | 0.23 |
| Pd | 1 | 1.993 | 17.981 | 42.581 | 79.549 | 342 | 1.37 | 0.36 |
| Pd | 1 | 2.020 | 16.850 | 42.113 | 79.290 | 297 | 1.20 | 0.31 |
| Th | 1 | 2.369 | 11.176 | 40.061 | 78.207 | 241 | 0.21 | 0.05 |
| Th | 1 | 2.387 | 12.064 | 40.275 | 78.317 | 282 | 0.25 | 0.06 |
| Th | 1 | 2.349 | 10.843 | 40.022 | 78.188 | 234 | 0.21 | 0.05 |
| Th | 1 | 2.397 | 11.955 | 40.245 | 78.301 | 276 | 0.24 | 0.06 |
| Th | 1 | 2.341 | 11.372 | 40.203 | 78.283 | 269 | 0.24 | 0.06 |
| Th | 1 | 2.384 | 12.349 | 40.350 | 78.356 | 296 | 0.26 | 0.07 |
| Th | 1 | 2.400 | 11.993 | 40.263 | 78.311 | 279 | 0.25 | 0.06 |
| Th | 1 | 2.360 | 11.352 | 40.157 | 78.258 | 260 | 0.23 | 0.06 |

### Limits

The motion is harmonic, so the peaks are symmetric. These values have no error bar of their own. No separate long-range electric term is added to the phonons, so the splitting of longitudinal from transverse optical modes is missing at Γ and rough near it.

## Optical properties of Th4Sc2Pd2O13 in polymorph S3

It is one ordered structure, in space group P1.

#### Set-up

The cell has 42 atoms, and these vectors in Å, which fix the axes x, y and z and all fractional coordinates: a₁ = (3.9515, -0.0040, -0.0066); a₂ = (-0.0317, 10.9917, -0.0146); a₃ = (-1.6706, -0.2733, 13.3389). The ground state is that of r²SCAN+rVV10 in VASP, at 600 eV on a 4×2×2 mesh, with 368 valence electrons.

(This output is printed above, under “Charges and bonding of Th4Sc2Pd2O13 in polymorph S3”.)

Its density was then held while many empty bands were found on other meshes. ε₂ is the sum of the squared dipoles of all the vertical transitions at each energy, integrated by tetrahedra, and ε₁ follows from it by the Kramers–Kronig relation. This treats electrons and holes as independent, so it has no excitons, no local fields and no transitions that need a phonon. These are the optical run's main settings.

```
ENCUT = 600
NBANDS = 355
ISMEAR = -5
SIGMA = 0.03
METAGGA = R2SCAN
LUSE_VDW = True
BPARAM = 11.95
CPARAM = 0.0093
ICHARG = 11
LOPTICS = True
OMEGAMAX = 120
NEDOS = 12001
CSHIFT = 1e-06
```

#### Convergence

On the 3×2×2 mesh VASP's real part begins with the static tensor:

```
  frequency dependent      REAL DIELECTRIC FUNCTION (independent particle, no local field effects) density-density
     E(ev)        X           Y           Z          XY          YZ          ZX
    0.000000    4.798024    5.459786    4.927075    0.015466   -0.042290   -0.100136
```

On the 6×2×2 mesh VASP's real part begins with the static tensor:

```
  frequency dependent      REAL DIELECTRIC FUNCTION (independent particle, no local field effects) density-density
     E(ev)        X           Y           Z          XY          YZ          ZX
    0.000000    4.817775    5.474472    4.945419    0.016823   -0.042317   -0.097327
```

| Mesh | Distinct points | Bands | Complete to (eV) | Least direct gap (eV) | ε₁(0) along x | Along y | Along z | Mean |
| --- | --- | --- | --- | --- | --- | --- | --- | --- |
| 3×2×2 | 8 | 360 | 17.45 | 1.423 | 4.798 | 5.460 | 4.927 | 5.062 |
| 6×2×2 | 16 | 368 | 18.54 | 1.423 | 4.818 | 5.474 | 4.945 | 5.079 |

A run is complete up to its top band's lowest level, measured from the valence top. VASP rounds the number of bands up to suit its processors, so two meshes can have unlike numbers. The finer mesh is the one used from here on. As a check, the static limit was also summed directly from the dipoles at the mesh's points, as ε = 1 + (8π e²/V) Σ w r²/ΔE, where r² is the squared dipole as a mean over x, y and z, with e² = 14.400 eV Å, V = 579.22 Å³ and w each point's weight with its spins. That gives 5.075, against 5.079 from VASP. Up to 15 eV, where both runs are complete, this sum is 4.625 on the coarser mesh and 4.622 on the finer. The table shows how this sum and the oscillator strengths build up with the transitions' energy.

| Up to (eV) | ε₁(0) so far | Electrons' worth of strength |
| --- | --- | --- |
| 2 | 1.062 | 0.08 |
| 3 | 1.316 | 0.78 |
| 4 | 1.582 | 2.14 |
| 5 | 1.903 | 4.93 |
| 6 | 2.282 | 9.77 |
| 7 | 2.780 | 18.68 |
| 8 | 3.222 | 29.07 |
| 9 | 3.597 | 40.45 |
| 10 | 3.895 | 51.71 |
| 12 | 4.348 | 74.25 |
| 14 | 4.565 | 89.53 |
| 16 | 4.669 | 99.26 |
| 18 | 4.745 | 108.48 |
| 20 | 4.819 | 119.64 |
| 22 | 4.893 | 133.37 |
| 24 | 4.947 | 145.32 |
| 26 | 4.988 | 156.21 |
| 28 | 5.019 | 165.62 |
| 30 | 5.030 | 169.26 |
| all | 5.075 | 193.73 |

A complete set of bands would give about the cell's 368 electrons, so 174 are missing, all in transitions above 18.54 eV. One electron's strength at the energy ΔE adds (4π e² ħ²/mV)/ΔE² = 2.38 eV²/ΔE² to the static permittivity. So the permittivity here is too low, by at most 174 × 2.38/18.54² = 1.21, and by less as far as those transitions lie higher.

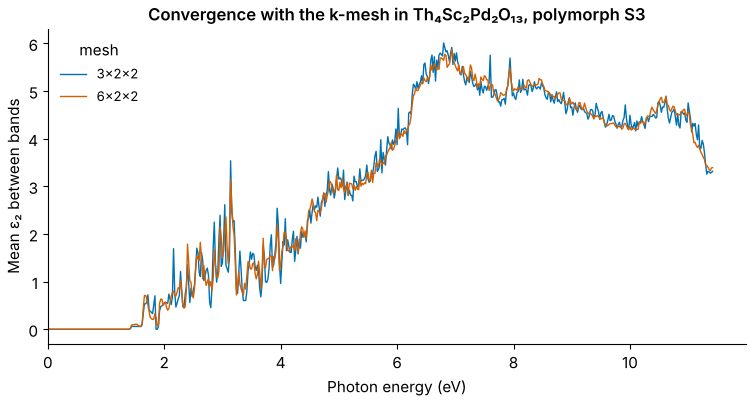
The mean ε₂ of transitions between bands on each k-mesh, as calculated, with no shift and no further smoothing.

#### The gap

The band edges were sought on the finer mesh and in a further run at the held density, at Γ and at the band edges' own points. These are VASP's levels in eV round the gap, where the edges and the least direct gap lie.

```
 k-point     2 :       0.0000    0.5000    0.5000
  band No.  band energies     occupation
    183       5.8178      2.00000
    184       6.0449      2.00000
    185       7.4723      0.00000
    186       7.9755      0.00000
 k-point     1 :       0.0000    0.0000    0.5000
  band No.  band energies     occupation
    183       5.8255      2.00000
    184       6.0208      2.00000
    185       7.4438      0.00000
    186       7.9221      0.00000
```

So r²SCAN+rVV10 has the valence top at (0, 0.5, 0.5) and the conduction bottom at (0, 0, 0.5), and its gap is 7.4438 − 6.0449 = 1.399 eV. The least direct gap is 1.423 eV, at (0, 0, 0.5).

A semilocal functional tends to make gaps too narrow, so the levels were calculated again in the hybrid HSE06. A gap needs fewer k-points than a spectrum does. It was run at 500 eV on a 4×2×1 mesh, with the band edges' own points added at no weight where the mesh lacks them. r²SCAN was run first with the same settings and no rVV10, to give the starting orbitals and a gap to compare with.

```
 k-point     7 :       0.0000    0.5000    0.5000
  band No.  band energies     occupation
    183       5.8408      2.00000
    184       6.0659      2.00000
    185       7.4959      0.00000
    186       8.0085      0.00000
 k-point     8 :       0.0000    0.0000    0.5000
  band No.  band energies     occupation
    183       5.8489      2.00000
    184       6.0419      2.00000
    185       7.4685      0.00000
    186       7.9580      0.00000
```

Its gap is 7.4685 − 6.0659 = 1.403 eV, and its least direct gap among these few points 1.427 eV. The hybrid then took these settings and cycles.

```
ENCUT = 500
NBANDS = 200
GGA = PE
LHFCALC = True
HFSCREEN = 0.20787
PRECFOCK = Fast
```

```
       N       E                     dE             d eps       ncg     rms          rms(c)
DAV:   1    -0.442194975645E+03   -0.44219E+03   -0.13158E+01  5084   0.181E+01    0.135E+01
DAV:   2    -0.442450998819E+03   -0.25602E+00   -0.14502E+00  6376   0.775E+00    0.114E+01
DAV:   3    -0.442436132368E+03    0.14866E-01   -0.16064E-01  6288   0.239E+00    0.966E+00
DAV:   4    -0.442410734895E+03    0.25397E-01   -0.31329E-02  5676   0.119E+00    0.711E+00
DAV:   5    -0.442396037579E+03    0.14697E-01   -0.11013E-02  4572   0.625E-01    0.543E+00
DAV:   6    -0.442388760226E+03    0.72774E-02   -0.64311E-03  2848   0.467E-01    0.406E+00
DAV:   7    -0.442385515736E+03    0.32445E-02   -0.64765E-03  3408   0.391E-01    0.298E+00
DAV:   8    -0.442384013967E+03    0.15018E-02   -0.18775E-03  2132   0.391E-01    0.222E+00
DAV:   9    -0.442383315294E+03    0.69867E-03   -0.20980E-03  2108   0.393E-01    0.166E+00
DAV:  10    -0.442383019735E+03    0.29556E-03   -0.13967E-03  1984   0.392E-01
   1 F= -.44238302E+03 E0= -.44238302E+03  d E =-.320569E-74
```

These are its levels at every point that was run.

```
 k-point     1 :       0.0000    0.0000    0.0000
  band No.  band energies     occupation
    183       5.0204      2.00000
    184       5.2353      2.00000
    185       8.1233      0.00000
    186       8.5960      0.00000
 k-point     2 :       0.2500    0.0000    0.0000
  band No.  band energies     occupation
    183       4.9600      2.00000
    184       5.1126      2.00000
    185       8.2156      0.00000
    186       8.6602      0.00000
 k-point     3 :       0.5000    0.0000    0.0000
  band No.  band energies     occupation
    183       4.9597      2.00000
    184       5.1206      2.00000
    185       8.2995      0.00000
    186       8.6700      0.00000
 k-point     4 :       0.0000    0.5000    0.0000
  band No.  band energies     occupation
    183       5.0115      2.00000
    184       5.2580      2.00000
    185       8.1594      0.00000
    186       8.6652      0.00000
 k-point     5 :       0.2500    0.5000    0.0000
  band No.  band energies     occupation
    183       4.9614      2.00000
    184       5.1150      2.00000
    185       8.2295      0.00000
    186       8.7740      0.00000
 k-point     6 :       0.5000    0.5000    0.0000
  band No.  band energies     occupation
    183       4.9497      2.00000
    184       5.1141      2.00000
    185       8.3183      0.00000
    186       8.8235      0.00000
 k-point     7 :       0.0000    0.5000    0.5000
  band No.  band energies     occupation
    183       5.0136      2.00000
    184       5.2595      2.00000
    185       8.1545      0.00000
    186       8.6590      0.00000
 k-point     8 :       0.0000    0.0000    0.5000
  band No.  band energies     occupation
    183       5.0233      2.00000
    184       5.2353      2.00000
    185       8.1212      0.00000
    186       8.5962      0.00000
```

The valence top lies at (0, 0.5, 0.5) and the conduction bottom at (0, 0, 0.5), so the gap is 8.1212 − 5.2595 = 2.862 eV. Among these points the least direct gap is 2.886 eV, at (0, 0, 0.5). At the same settings the hybrid thus changes the gap by +1.459 eV. Those settings, with no rVV10, a lower cutoff and fewer points, take the gap from r²SCAN+rVV10's 1.399 to 1.403 eV, which no error bar here covers. Against the gap of the spectrum's own bands, HSE06's lies 2.8617 − 1.3989 = 1.4628 eV higher. Moving all their empty levels up by that puts their least direct gap at 1.423 + 1.463 = 2.89 eV.

For an error bar both were run again on a 3×1×1 mesh. First r²SCAN, then HSE06:

```
 k-point     3 :       0.0000    0.5000    0.5000
  band No.  band energies     occupation
    183       5.8372      2.00000
    184       6.0617      2.00000
    185       7.4932      0.00000
    186       8.0078      0.00000
 k-point     4 :       0.0000    0.0000    0.5000
  band No.  band energies     occupation
    183       5.8455      2.00000
    184       6.0377      2.00000
    185       7.4656      0.00000
    186       7.9592      0.00000
```

```
 k-point     3 :       0.0000    0.5000    0.5000
  band No.  band energies     occupation
    183       5.0115      2.00000
    184       5.2573      2.00000
    185       8.1522      0.00000
    186       8.6563      0.00000
 k-point     4 :       0.0000    0.0000    0.5000
  band No.  band energies     occupation
    183       5.0185      2.00000
    184       5.2307      2.00000
    185       8.1217      0.00000
    186       8.5993      0.00000
```

Here the gaps are 7.4656 − 6.0617 = 1.404 eV and 8.1217 − 5.2573 = 2.864 eV, so the hybrid's change is +1.460 eV. HSE06's gaps on the two meshes differ by |2.8617 − 2.8644| = 0.0027 eV.

Heavy atoms' orbitals make up part of the band edges, so r²SCAN was also run with spinors and spin–orbit coupling, self-consistently on a 3×1×1 mesh with the band edges' own points added. Without the coupling it gave edges that are already printed above. These are the edges with it, where each level holds one electron.

```
 k-point     4 :       0.0000    0.5000    0.5000
  band No.  band energies     occupation
    365       5.8607      1.00000
    366       5.8607      1.00000
    367       6.0775      1.00000
    368       6.0775      1.00000
    369       7.5026      0.00000
    370       7.5026      0.00000
    371       8.0098      0.00000
    372       8.0098      0.00000
 k-point     5 :       0.0000    0.0000    0.5000
  band No.  band energies     occupation
    365       5.8690      1.00000
    366       5.8690      1.00000
    367       6.0537      1.00000
    368       6.0537      1.00000
    369       7.4749      0.00000
    370       7.4749      0.00000
    371       7.9615      0.00000
    372       7.9615      0.00000
```

The gap goes from 7.4656 − 6.0617 = 1.404 eV to 7.4749 − 6.0775 = 1.397 eV, a change of -0.006 eV. Added to HSE06's gap, that gives 2.86 eV. The spectrum below leaves the coupling out.

#### Which transitions are allowed

A transition's oscillator strength along an axis is f = ΔE |r|² / (ħ²/2m), with r the dipole between its two states, read from VASP's file WAVEDER. It is added up over degenerate levels, for one spin. ħ²/2m is 3.810 eV Å². Here and below, physical constants are CODATA's. V1 is the highest filled band and C1 the lowest empty one. Here a transition counts as allowed if f reaches 0.05 along some axis, as forbidden if it stays under 0.001, and as weak in between. These are the lowest at the points of the further run, among those from at most the 11 highest filled bands to at most the 7 lowest empty ones, with r²SCAN+rVV10's own energies.

At (0, 0, 0.5):

| ΔE (eV) | From | To | r² along x, y, z (Å²) | f along x | f along y | f along z | Kind |
| --- | --- | --- | --- | --- | --- | --- | --- |
| 1.423 | V1 (Pd d 60% and O p 35%) | C1 (Pd d 64% and O p 24%) | 0.0021, 0.0391, 0.0003 | 0.0008 | 0.0146 | 0.0001 | weak |
| 1.618 | V2 (Pd d 69% and O p 26%) | C1 (Pd d 64% and O p 24%) | 0.1914, 0.1268, 0.0008 | 0.0813 | 0.0539 | 0.0003 | allowed |
| 1.901 | V1 (Pd d 60% and O p 35%) | C2 (Pd d 59% and O p 25%) | 0.0049, 0.0023, 0.0542 | 0.0024 | 0.0011 | 0.0271 | weak |
| 1.901 | V3 (Pd d 66% and O p 29%) | C1 (Pd d 64% and O p 24%) | 0.1307, 0.1353, 0.0002 | 0.0652 | 0.0675 | 0.0001 | allowed |
| 1.946 | V4 (Pd d 64% and O p 29%) | C1 (Pd d 64% and O p 24%) | 0.0524, 0.0005, 0.0023 | 0.0268 | 0.0003 | 0.0012 | weak |
| 2.068 | V5 (Pd d 58% and O p 37%) | C1 (Pd d 64% and O p 24%) | 0.0045, 0.0480, 0.0061 | 0.0024 | 0.0261 | 0.0033 | weak |
| 2.097 | V2 (Pd d 69% and O p 26%) | C2 (Pd d 59% and O p 25%) | 0.0001, 0.0259, 0.0073 | 0.0001 | 0.0142 | 0.0040 | weak |
| 2.158 | V1 (Pd d 60% and O p 35%) | C3 (Pd d 58% and O p 32%) | 0.0000, 0.0006, 0.0046 | 0.0000 | 0.0003 | 0.0026 | weak |
| 2.199 | V6 (Pd d 63% and O p 31%) | C1 (Pd d 64% and O p 24%) | 0.0362, 0.0092, 0.0002 | 0.0209 | 0.0053 | 0.0001 | weak |
| 2.353 | V2 (Pd d 69% and O p 26%) | C3 (Pd d 58% and O p 32%) | 0.0021, 0.0254, 0.0085 | 0.0013 | 0.0157 | 0.0053 | weak |
| 2.360 | V7 (Pd d 59% and O p 35%) | C1 (Pd d 64% and O p 24%) | 0.0197, 0.0028, 0.0000 | 0.0122 | 0.0018 | 0.0000 | weak |
| 2.379 | V3 (Pd d 66% and O p 29%) | C2 (Pd d 59% and O p 25%) | 0.0008, 0.0608, 0.0018 | 0.0005 | 0.0380 | 0.0011 | weak |

At (0, 0.5, 0.5):

| ΔE (eV) | From | To | r² along x, y, z (Å²) | f along x | f along y | f along z | Kind |
| --- | --- | --- | --- | --- | --- | --- | --- |
| 1.427 | V1 (Pd d 61% and O p 35%) | C1 (Pd d 64% and O p 24%) | 0.0101, 0.0366, 0.0001 | 0.0038 | 0.0137 | 0.0001 | weak |
| 1.654 | V2 (Pd d 68% and O p 27%) | C1 (Pd d 64% and O p 24%) | 0.1901, 0.0700, 0.0005 | 0.0825 | 0.0304 | 0.0002 | allowed |
| 1.917 | V3 (Pd d 67% and O p 28%) | C1 (Pd d 64% and O p 24%) | 0.1035, 0.0345, 0.0002 | 0.0521 | 0.0173 | 0.0001 | allowed |
| 1.931 | V1 (Pd d 61% and O p 35%) | C2 (Pd d 58% and O p 29%) | 0.0011, 0.0817, 0.0000 | 0.0006 | 0.0414 | 0.0000 | weak |
| 2.008 | V4 (Pd d 66% and O p 27%) | C1 (Pd d 64% and O p 24%) | 0.0085, 0.0160, 0.0016 | 0.0045 | 0.0084 | 0.0008 | weak |
| 2.082 | V1 (Pd d 61% and O p 35%) | C3 (Pd d 58% and O p 28%) | 0.0036, 0.0045, 0.0399 | 0.0020 | 0.0025 | 0.0218 | weak |
| 2.158 | V2 (Pd d 68% and O p 27%) | C2 (Pd d 58% and O p 29%) | 0.0004, 0.0048, 0.0140 | 0.0002 | 0.0027 | 0.0079 | weak |
| 2.185 | V5 (Pd d 59% and O p 35%) | C1 (Pd d 64% and O p 24%) | 0.0039, 0.0074, 0.0059 | 0.0022 | 0.0042 | 0.0034 | weak |
| 2.227 | V6 (Pd d 59% and O p 35%) | C1 (Pd d 64% and O p 24%) | 0.0123, 0.0587, 0.0009 | 0.0072 | 0.0343 | 0.0005 | weak |
| 2.309 | V2 (Pd d 68% and O p 27%) | C3 (Pd d 58% and O p 28%) | 0.0005, 0.0024, 0.0001 | 0.0003 | 0.0015 | 0.0000 | weak |
| 2.391 | V7 (Pd d 62% and O p 31%) | C1 (Pd d 64% and O p 24%) | 0.0074, 0.0149, 0.0138 | 0.0047 | 0.0094 | 0.0087 | weak |
| 2.420 | V3 (Pd d 67% and O p 28%) | C2 (Pd d 58% and O p 29%) | 0.0010, 0.0257, 0.0393 | 0.0006 | 0.0163 | 0.0250 | weak |

At Γ:

| ΔE (eV) | From | To | r² along x, y, z (Å²) | f along x | f along y | f along z | Kind |
| --- | --- | --- | --- | --- | --- | --- | --- |
| 1.424 | V1 (Pd d 61% and O p 35%) | C1 (Pd d 64% and O p 24%) | 0.0021, 0.0411, 0.0001 | 0.0008 | 0.0154 | 0.0000 | weak |
| 1.622 | V2 (Pd d 69% and O p 26%) | C1 (Pd d 64% and O p 24%) | 0.1886, 0.1275, 0.0000 | 0.0803 | 0.0543 | 0.0000 | allowed |
| 1.902 | V1 (Pd d 61% and O p 35%) | C2 (Pd d 59% and O p 25%) | 0.0053, 0.0024, 0.0486 | 0.0026 | 0.0012 | 0.0243 | weak |
| 1.903 | V3 (Pd d 66% and O p 29%) | C1 (Pd d 64% and O p 24%) | 0.1318, 0.1351, 0.0006 | 0.0659 | 0.0675 | 0.0003 | allowed |
| 1.950 | V4 (Pd d 64% and O p 29%) | C1 (Pd d 64% and O p 24%) | 0.0551, 0.0001, 0.0030 | 0.0282 | 0.0001 | 0.0015 | weak |
| 2.081 | V5 (Pd d 59% and O p 36%) | C1 (Pd d 64% and O p 24%) | 0.0042, 0.0497, 0.0054 | 0.0023 | 0.0271 | 0.0029 | weak |
| 2.099 | V2 (Pd d 69% and O p 26%) | C2 (Pd d 59% and O p 25%) | 0.0000, 0.0256, 0.0096 | 0.0000 | 0.0141 | 0.0053 | weak |
| 2.158 | V1 (Pd d 61% and O p 35%) | C3 (Pd d 58% and O p 32%) | 0.0000, 0.0009, 0.0054 | 0.0000 | 0.0005 | 0.0030 | weak |
| 2.198 | V6 (Pd d 63% and O p 31%) | C1 (Pd d 64% and O p 24%) | 0.0319, 0.0087, 0.0003 | 0.0184 | 0.0050 | 0.0002 | weak |
| 2.355 | V2 (Pd d 69% and O p 26%) | C3 (Pd d 58% and O p 32%) | 0.0024, 0.0238, 0.0072 | 0.0015 | 0.0147 | 0.0045 | weak |
| 2.359 | V7 (Pd d 59% and O p 35%) | C1 (Pd d 64% and O p 24%) | 0.0228, 0.0017, 0.0001 | 0.0141 | 0.0010 | 0.0000 | weak |
| 2.381 | V3 (Pd d 66% and O p 29%) | C2 (Pd d 59% and O p 25%) | 0.0009, 0.0586, 0.0032 | 0.0006 | 0.0366 | 0.0020 | weak |

The lowest transition, at (0, 0, 0.5), goes from Pd d 60% and O p 35% to Pd d 64% and O p 24%. It is weak, with f = 0.015 along y. The lowest allowed one at the points listed lies 0.195 eV higher, at (0, 0, 0.5).

#### The spectrum

These are rows of VASP's imaginary part, every 0.1 eV and then every 0.5, on the 6×2×2 mesh, from just under the gap, before any shift.

```
  frequency dependent IMAGINARY DIELECTRIC FUNCTION (independent particle, no local field effects) density-density
     E(ev)      X         Y         Z        XY        YZ        ZX
    1.200000    0.000000    0.000000    0.000000    0.000000    0.000000    0.000000
    1.300000    0.000000    0.000000    0.000000    0.000000    0.000000    0.000000
    1.400000    0.000000    0.000000    0.000000    0.000000    0.000000    0.000000
    1.500000    0.095057    0.205970    0.007673    0.043107   -0.011622    0.018547
    1.600000    0.079711    0.105062    0.008670   -0.006657   -0.002826    0.019690
    1.700000    1.013091    0.977049    0.027198   -0.773290    0.040880   -0.069096
    1.800000    0.149827    0.454443    0.011154   -0.068039    0.024089   -0.018846
    1.900000    0.000000    0.000000    0.000000    0.000000    0.000000    0.000000
    2.000000    0.810270    0.611473    0.158837    0.213469   -0.021675   -0.126500
    2.100000    0.458891    1.022747    0.239378    0.240046   -0.107958   -0.106921
    2.200000    0.254092    1.440664    0.381991    0.293842    0.030107   -0.054435
    2.300000    0.632088    1.274282    0.550576    0.221470    0.155155    0.046758
    2.400000    0.888741    3.492555    1.852165   -0.279656    1.601681   -0.510747
    2.500000    0.448688    0.930603    0.537771   -0.006011   -0.113657   -0.168426
    2.600000    0.706116    2.411209    1.226399    0.199972   -0.223596   -0.102208
    2.700000    0.824682    1.174419    0.881351   -0.202574   -0.000056   -0.169931
    2.800000    1.026743    1.782860    0.351160    0.444480    0.054708    0.055385
    2.900000    0.435899    2.140377    0.744687   -0.125771   -0.880257   -0.138431
    3.000000    0.846193    2.906518    0.710780    0.572400   -0.139664   -0.060751
    3.100000    0.556245    2.619518    0.736154    0.098546   -0.358556   -0.078178
    3.200000    1.044373    3.903348    0.960359    0.163882    0.166806    0.175434
    3.300000    0.642600    1.750864    0.394905   -0.385024   -0.048493   -0.137961
    3.400000    0.801681    0.962666    0.589828   -0.241526    0.096922    0.163516
    3.500000    0.989152    1.790685    0.993408   -0.370757    0.268402    0.279900
    3.600000    0.759398    1.244756    1.407891    0.096411    0.399502    0.224195
    3.700000    1.723423    1.020311    3.491051    0.336440    0.772612    1.373880
    3.800000    1.307699    1.282001    1.873766    0.090501    0.328916    0.526416
    3.900000    0.990204    1.733581    1.559026   -0.074415    0.044892    0.014722
    4.000000    0.815276    1.936021    1.320647   -0.069903    0.079265    0.049460
    4.100000    1.513822    2.018621    2.037323    0.195839   -0.224671   -0.031067
    4.200000    1.182837    1.713555    2.089916    0.033449   -0.043828   -0.034685
    4.300000    1.086271    1.791625    1.944249    0.143366   -0.112218   -0.147437
    4.400000    1.476957    2.178205    1.976451   -0.012216   -0.006647   -0.277699
    4.500000    1.832844    2.762972    2.799960    0.051779   -0.089793   -0.639848
    4.600000    1.922272    2.625438    2.886634    0.239814   -0.047732   -0.679392
    4.700000    1.807338    2.680513    3.178959   -0.083047   -0.180766   -0.604062
    4.800000    2.149303    2.774579    3.451252   -0.034003    0.202438   -0.813182
    4.900000    2.241235    2.995119    3.344475    0.027857   -0.097072   -0.453396
    5.000000    2.317740    3.108203    3.151280    0.082117   -0.343342   -0.410067
    5.100000    2.403686    3.388491    2.960976    0.053566   -0.339560   -0.622275
    5.200000    2.973681    3.001452    3.210715    0.074155   -0.237585   -0.540971
    5.300000    2.523626    3.541307    2.976991    0.056906   -0.244648   -0.574204
    5.400000    2.437202    3.694070    3.104335   -0.107695   -0.256209   -0.416832
    5.500000    2.936181    3.732752    3.300190   -0.155623   -0.355865   -0.433249
    5.600000    2.932792    3.653553    3.242760    0.014296   -0.212723   -0.566700
    5.700000    3.174054    4.085596    3.758157    0.018350   -0.434042   -0.514580
    5.800000    2.945656    4.494028    3.552652   -0.138025   -0.503609   -0.205135
    5.900000    3.137725    4.756471    3.973744    0.213786   -0.666852   -0.538889
    6.000000    3.273772    4.935190    3.750340    0.098755   -0.453648   -0.324565
    6.100000    3.706569    4.473280    3.733933    0.094339   -0.399756   -0.359513
    6.200000    4.340007    4.767537    3.691883   -0.124545   -0.449637   -0.231993
    6.300000    4.484879    5.516295    4.795197   -0.413724   -0.352003   -0.606864
    6.400000    4.852325    5.508501    4.962371   -0.281821   -0.231416   -0.370497
    6.500000    5.037463    5.433646    4.942216   -0.004639   -0.222726   -0.201541
    6.600000    5.241441    5.896287    5.073806   -0.099739   -0.112965    0.038580
    6.700000    5.510466    5.914139    5.106699    0.025240   -0.030894    0.039106
    6.800000    5.795008    5.769293    5.472278   -0.084049    0.176005   -0.136688
    6.900000    5.781067    5.305891    5.483803   -0.205367    0.107822   -0.138635
    7.000000    5.543003    5.269962    5.700993   -0.061679    0.002701   -0.211864
    7.100000    5.334004    5.208481    5.507689   -0.161422    0.008162    0.077637
    7.200000    5.362108    5.131185    5.307385   -0.064393   -0.027129    0.044548
    7.300000    5.365976    5.023968    5.466232   -0.041460    0.038204   -0.075259
    7.400000    5.328537    4.916296    5.285558   -0.033849    0.079572    0.034447
    7.500000    5.226464    5.236513    5.612738    0.002325    0.079082    0.202135
    7.600000    5.305169    4.956846    5.070863    0.011312    0.217436    0.074623
    7.700000    4.982557    4.892028    4.805224    0.199449    0.328863    0.065604
    7.800000    4.930511    4.762834    5.257378    0.037170    0.247569    0.150095
    7.900000    5.193233    4.854337    5.274052    0.126358    0.148941    0.054723
    8.000000    4.996147    4.813846    5.059525    0.138747    0.193548    0.169112
    8.100000    5.048825    4.783667    5.232641    0.089432    0.195629    0.193458
    8.200000    5.246887    4.727478    5.347784    0.057149    0.187516    0.232355
    8.300000    5.156075    5.045088    5.248561    0.219463    0.152612    0.160194
    8.400000    5.526454    4.760138    5.176069    0.103448    0.044135    0.137532
    8.500000    5.414678    4.768022    5.229200    0.157132    0.121883    0.423378
    8.600000    5.133314    4.751297    5.007985    0.148371    0.185445    0.245621
    8.700000    4.727971    4.957565    5.015433    0.094122    0.081343    0.188045
    8.800000    5.078572    4.754599    5.040108    0.089784    0.091938    0.131826
    8.900000    4.769820    4.642610    4.698999    0.180866    0.067360    0.073718
    9.000000    4.855421    4.628434    4.712689    0.075147    0.022659    0.022212
    9.100000    4.623966    4.485719    4.684862    0.061378    0.065224    0.103257
    9.200000    4.722791    4.577455    4.567408    0.077190    0.094118   -0.035636
    9.300000    4.637120    4.537437    4.344421    0.095412    0.075977   -0.005731
    9.400000    4.577056    4.505752    4.391878   -0.027637    0.032111    0.051237
    9.500000    4.503431    4.362138    4.363508    0.082198    0.072834   -0.008424
    9.600000    4.342555    4.117552    4.339747   -0.016326   -0.016247    0.062856
    9.700000    4.437541    4.202159    4.330062    0.059024   -0.082640    0.046530
    9.800000    4.393351    4.125124    4.270730    0.027913   -0.064506    0.015101
    9.900000    4.412129    4.170427    4.366093    0.027685   -0.010316   -0.040571
   10.000000    4.283843    4.143018    4.405615   -0.045000   -0.168948   -0.004604
   10.100000    4.266534    4.194328    4.145872   -0.051175   -0.164138    0.050561
   10.200000    4.482286    4.344327    4.294557   -0.093312   -0.004364    0.063892
   10.300000    4.690108    4.583112    4.250051   -0.091952   -0.123424    0.060297
   10.400000    4.438274    4.876807    4.465836   -0.003441   -0.098578   -0.061200
   10.500000    4.516784    5.193319    4.618753   -0.060690   -0.010017   -0.039107
   10.600000    4.688008    4.658661    4.830114   -0.300548   -0.182540    0.182774
   10.700000    4.656400    4.561338    4.455372    0.016329    0.156514    0.163930
   10.800000    4.887598    4.087285    4.524244    0.121389    0.157716    0.123129
   10.900000    4.871846    4.110575    4.699031   -0.033777    0.096704    0.140629
   11.000000    4.855523    3.909812    4.877002   -0.065703    0.073981    0.186150
   11.100000    3.894693    3.621900    4.093824   -0.064188    0.221525    0.203557
   11.200000    4.219154    3.610498    3.539513   -0.067729    0.071160   -0.012251
   11.300000    3.616842    3.236574    3.457298   -0.011152   -0.038838    0.089624
   11.400000    3.681869    3.438531    3.165339    0.017795   -0.065909    0.012406
   11.500000    3.423061    3.151497    3.074014    0.234265   -0.066513    0.083333
   12.000000    2.456894    2.351947    2.471515    0.012575   -0.123807    0.004201
   12.500000    2.297931    2.230040    2.161188   -0.049452   -0.082103   -0.028019
   13.000000    2.446873    2.291888    2.325324   -0.012629   -0.036495    0.035753
   13.500000    2.085310    2.175637    2.096985    0.041277   -0.019173    0.053858
   14.000000    1.848941    1.695538    1.643133    0.079484   -0.122349    0.068509
   14.500000    1.420975    1.184902    1.236866   -0.004986   -0.062235    0.061916
   15.000000    1.302709    0.995682    1.069672   -0.021308   -0.005682    0.011232
   15.500000    1.214808    1.023119    1.115457   -0.004770   -0.018845    0.033788
   16.000000    1.110676    1.044255    1.025862    0.022835    0.009950    0.035670
   16.500000    1.070858    1.019028    0.941217    0.019403    0.010648   -0.000084
   17.000000    0.961557    0.918493    0.902091    0.010053    0.003097   -0.005138
   17.500000    0.993640    1.075731    1.078975    0.018252   -0.000733   -0.002953
   18.000000    1.092387    1.132380    1.146103    0.014795    0.029048    0.015567
   18.500000    1.084521    1.076394    1.102803   -0.005482    0.043971    0.024176
```

Every transition under 30 eV was moved up by the 1.463 eV that brings the gap to HSE06's, with its dipole kept, and ε₁ was found again. That takes the mean static permittivity from 5.08 to 4.35, with principal values from 4.13 to 4.62.

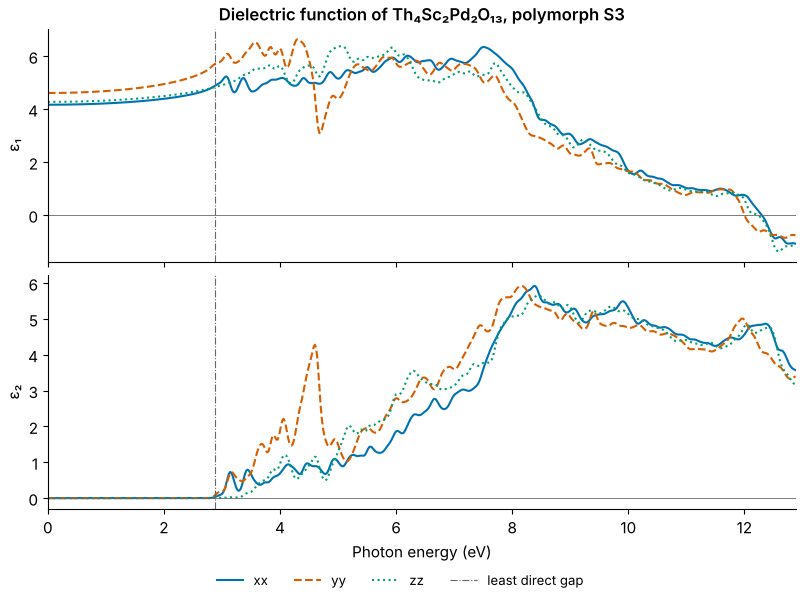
The real (top) and imaginary (bottom) diagonal parts of the dielectric tensor from independent transitions in r²SCAN+rVV10, moved up by 1.46 eV to HSE06's gap, smoothed by 0.05 eV.

The table gives the tensor that results, in the axes above, each value as a mean over 0.02 eV. The complex index is n + ik = √ε, the absorption coefficient is α = 4πk/λ, and the reflectance face on is |(√ε − 1)/(√ε + 1)|². In the table n, k and α are those of the mean of the tensor's diagonal, and R is the mean over its three principal polarisations.

| Energy (eV) | ε₁ xx | ε₁ yy | ε₁ zz | ε₁ xy | ε₁ xz | ε₁ yz | ε₂ xx | ε₂ yy | ε₂ zz | ε₂ xy | ε₂ xz | ε₂ yz | n | k | α (1/µm) | R (%) |
| --- | --- | --- | --- | --- | --- | --- | --- | --- | --- | --- | --- | --- | --- | --- | --- | --- |
| 0.0 | 4.17 | 4.61 | 4.28 | 0.01 | -0.07 | -0.03 | 0.00 | 0.00 | 0.00 | 0.00 | 0.00 | 0.00 | 2.086 | 0.000 | 0.00 | 12.4 |
| 0.5 | 4.18 | 4.63 | 4.29 | 0.01 | -0.07 | -0.03 | 0.00 | 0.00 | 0.00 | 0.00 | 0.00 | 0.00 | 2.089 | 0.000 | 0.00 | 12.4 |
| 1.0 | 4.22 | 4.68 | 4.33 | 0.01 | -0.07 | -0.03 | 0.00 | 0.00 | 0.00 | 0.00 | 0.00 | 0.00 | 2.100 | 0.000 | 0.00 | 12.6 |
| 1.5 | 4.28 | 4.78 | 4.39 | 0.01 | -0.08 | -0.04 | 0.00 | 0.00 | 0.00 | 0.00 | 0.00 | 0.00 | 2.118 | 0.000 | 0.00 | 12.8 |
| 1.9 | 4.37 | 4.91 | 4.47 | 0.01 | -0.08 | -0.04 | 0.00 | 0.00 | 0.00 | 0.00 | 0.00 | 0.00 | 2.140 | 0.000 | 0.00 | 13.2 |
| 2.0 | 4.39 | 4.95 | 4.50 | 0.01 | -0.08 | -0.04 | 0.00 | 0.00 | 0.00 | 0.00 | 0.00 | 0.00 | 2.147 | 0.000 | 0.00 | 13.3 |
| 2.1 | 4.42 | 4.99 | 4.52 | 0.01 | -0.08 | -0.04 | 0.00 | 0.00 | 0.00 | 0.00 | 0.00 | 0.00 | 2.155 | 0.000 | 0.00 | 13.4 |
| 2.2 | 4.45 | 5.04 | 4.55 | 0.01 | -0.09 | -0.04 | 0.00 | 0.00 | 0.00 | 0.00 | 0.00 | 0.00 | 2.163 | 0.000 | 0.00 | 13.5 |
| 2.3 | 4.49 | 5.09 | 4.58 | 0.01 | -0.09 | -0.04 | 0.00 | 0.00 | 0.00 | 0.00 | 0.00 | 0.00 | 2.172 | 0.000 | 0.00 | 13.6 |
| 2.4 | 4.53 | 5.15 | 4.61 | 0.01 | -0.09 | -0.04 | 0.00 | 0.00 | 0.00 | 0.00 | 0.00 | 0.00 | 2.183 | 0.000 | 0.00 | 13.8 |
| 2.5 | 4.57 | 5.22 | 4.65 | 0.01 | -0.09 | -0.04 | 0.00 | 0.00 | 0.00 | 0.00 | 0.00 | 0.00 | 2.194 | 0.000 | 0.00 | 14.0 |
| 2.6 | 4.62 | 5.31 | 4.69 | 0.01 | -0.10 | -0.04 | 0.00 | 0.00 | 0.00 | 0.00 | 0.00 | 0.00 | 2.208 | 0.000 | 0.00 | 14.2 |
| 2.7 | 4.69 | 5.41 | 4.74 | 0.01 | -0.10 | -0.04 | 0.00 | 0.00 | 0.00 | 0.00 | 0.00 | 0.00 | 2.224 | 0.000 | 0.00 | 14.4 |
| 2.8 | 4.78 | 5.55 | 4.79 | 0.00 | -0.10 | -0.04 | 0.00 | 0.00 | 0.00 | 0.00 | 0.00 | 0.00 | 2.244 | 0.000 | 0.00 | 14.7 |
| 2.9 | 4.93 | 5.80 | 4.85 | 0.01 | -0.10 | -0.04 | 0.06 | 0.18 | 0.00 | 0.05 | 0.01 | -0.01 | 2.278 | 0.018 | 0.53 | 15.2 |
| 3.0 | 5.01 | 5.76 | 4.90 | -0.13 | -0.12 | -0.02 | 0.11 | 0.19 | 0.01 | 0.03 | 0.02 | -0.01 | 2.286 | 0.022 | 0.67 | 15.3 |
| 3.1 | 5.66 | 6.41 | 4.98 | -0.53 | -0.18 | 0.00 | 0.66 | 0.51 | 0.01 | -0.46 | -0.02 | 0.02 | 2.385 | 0.083 | 2.59 | 16.7 |
| 3.2 | 4.39 | 5.58 | 5.04 | 0.59 | -0.12 | -0.05 | 0.47 | 0.68 | 0.03 | -0.31 | -0.02 | 0.04 | 2.239 | 0.088 | 2.86 | 14.7 |
| 3.3 | 4.92 | 5.85 | 5.16 | 0.55 | -0.13 | -0.05 | 0.13 | 0.78 | 0.02 | 0.21 | 0.02 | 0.07 | 2.305 | 0.067 | 2.25 | 15.6 |
| 3.4 | 5.28 | 6.16 | 5.34 | 0.24 | -0.21 | -0.07 | 1.02 | 0.68 | 0.16 | 0.57 | -0.08 | -0.06 | 2.369 | 0.131 | 4.51 | 16.7 |
| 3.5 | 4.55 | 6.25 | 5.38 | 0.03 | -0.11 | -0.03 | 0.64 | 0.64 | 0.14 | 0.23 | -0.08 | -0.02 | 2.324 | 0.102 | 3.62 | 15.9 |
| 3.6 | 4.71 | 6.60 | 5.57 | 0.07 | -0.12 | 0.06 | 0.45 | 1.39 | 0.44 | 0.30 | -0.10 | -0.05 | 2.377 | 0.160 | 5.82 | 16.7 |
| 3.7 | 5.02 | 6.13 | 5.58 | -0.14 | -0.12 | 0.17 | 0.36 | 1.73 | 0.49 | 0.30 | -0.13 | 0.19 | 2.368 | 0.181 | 6.80 | 16.8 |
| 3.8 | 4.99 | 6.15 | 5.62 | -0.33 | -0.20 | 0.06 | 0.25 | 0.72 | 0.38 | 0.02 | -0.19 | 0.08 | 2.366 | 0.096 | 3.68 | 16.5 |
| 3.9 | 5.09 | 5.46 | 5.23 | -0.08 | -0.03 | -0.78 | 0.58 | 1.92 | 0.72 | -0.11 | -0.26 | 0.30 | 2.305 | 0.233 | 9.22 | 16.1 |
| 4.0 | 5.24 | 6.96 | 5.87 | -0.01 | 0.04 | -0.55 | 0.76 | 1.88 | 1.02 | -0.02 | -0.34 | -0.42 | 2.467 | 0.248 | 10.04 | 18.2 |
| 4.1 | 5.17 | 4.81 | 5.14 | -0.25 | 0.02 | 0.12 | 0.92 | 2.37 | 1.32 | 0.40 | 0.10 | 0.03 | 2.271 | 0.339 | 14.09 | 16.3 |
| 4.2 | 4.92 | 6.19 | 4.93 | -0.20 | 0.17 | -0.17 | 0.85 | 1.31 | 0.79 | -0.45 | 0.05 | -0.04 | 2.322 | 0.211 | 8.99 | 16.1 |
| 4.3 | 4.87 | 7.38 | 5.53 | -0.22 | -0.13 | -0.43 | 0.64 | 2.08 | 0.32 | -0.13 | 0.00 | 0.00 | 2.443 | 0.207 | 9.03 | 17.7 |
| 4.4 | 5.63 | 7.11 | 5.62 | 0.55 | -0.01 | 0.38 | 0.53 | 2.53 | 0.56 | 0.14 | 0.04 | -0.11 | 2.486 | 0.243 | 10.84 | 18.5 |
| 4.5 | 5.06 | 6.50 | 5.64 | -0.47 | 0.12 | -0.33 | 0.97 | 3.94 | 1.03 | 0.31 | -0.13 | -0.55 | 2.429 | 0.408 | 18.59 | 18.7 |
| 4.6 | 5.06 | 5.67 | 5.76 | -0.16 | 0.41 | 0.36 | 1.21 | 5.72 | 1.95 | 0.26 | 0.78 | -0.54 | 2.423 | 0.610 | 28.46 | 20.4 |
| 4.7 | 4.82 | 2.70 | 5.12 | -0.59 | -0.31 | 0.16 | 0.71 | 1.15 | 0.60 | -0.02 | 0.10 | -0.15 | 2.062 | 0.198 | 9.43 | 12.4 |
| 4.8 | 5.19 | 3.78 | 5.87 | -0.10 | 0.08 | 0.22 | 0.56 | 1.46 | 0.36 | -0.34 | -0.03 | -0.02 | 2.231 | 0.178 | 8.66 | 14.9 |
| 4.9 | 5.39 | 4.86 | 6.28 | -0.03 | 0.13 | 0.29 | 1.35 | 1.69 | 1.11 | -0.52 | 0.14 | 0.27 | 2.365 | 0.292 | 14.51 | 17.2 |
| 5.0 | 5.04 | 4.21 | 6.39 | 0.46 | 0.03 | 0.16 | 1.23 | 1.51 | 1.43 | -0.17 | 0.46 | 0.40 | 2.303 | 0.302 | 15.31 | 16.2 |
| 5.1 | 5.19 | 4.56 | 6.08 | 0.14 | -0.16 | -0.10 | 0.83 | 1.12 | 1.74 | 0.07 | 0.27 | 0.42 | 2.313 | 0.266 | 13.73 | 16.2 |
| 5.2 | 5.42 | 5.34 | 5.80 | 0.02 | -0.25 | -0.28 | 1.03 | 1.05 | 1.81 | 0.01 | 0.11 | 0.10 | 2.366 | 0.274 | 14.45 | 17.0 |
| 5.3 | 5.21 | 5.65 | 5.57 | -0.01 | -0.57 | -0.42 | 1.27 | 1.45 | 1.89 | 0.18 | 0.46 | 0.41 | 2.363 | 0.325 | 17.45 | 17.4 |
| 5.4 | 5.51 | 5.67 | 5.99 | 0.09 | -0.35 | -0.41 | 1.55 | 2.13 | 2.66 | 0.00 | 0.59 | -0.20 | 2.431 | 0.435 | 23.79 | 18.8 |
| 5.5 | 5.94 | 5.44 | 6.34 | 0.15 | -0.34 | -0.27 | 1.31 | 1.98 | 1.90 | 0.03 | 0.44 | 0.05 | 2.456 | 0.352 | 19.62 | 18.7 |
| 5.6 | 5.37 | 5.49 | 5.88 | -0.05 | -0.66 | -0.19 | 1.34 | 1.72 | 1.86 | 0.02 | 0.06 | -0.06 | 2.387 | 0.344 | 19.53 | 17.6 |
| 5.7 | 5.63 | 5.79 | 5.96 | 0.03 | -0.63 | -0.25 | 1.22 | 1.79 | 2.01 | 0.06 | 0.07 | -0.13 | 2.431 | 0.344 | 19.85 | 18.2 |
| 5.8 | 5.93 | 6.17 | 6.20 | -0.03 | -0.89 | -0.23 | 1.30 | 2.37 | 2.27 | -0.03 | -0.15 | -0.09 | 2.501 | 0.396 | 23.28 | 19.3 |
| 5.9 | 5.86 | 5.97 | 6.40 | 0.07 | -0.81 | -0.20 | 1.40 | 2.19 | 2.22 | -0.06 | -0.20 | -0.04 | 2.495 | 0.388 | 23.19 | 19.2 |
| 6.0 | 5.90 | 5.71 | 6.06 | 0.06 | -0.66 | -0.20 | 2.09 | 2.94 | 3.12 | -0.01 | -0.92 | -0.23 | 2.488 | 0.546 | 33.21 | 20.1 |
| 6.1 | 5.78 | 5.65 | 6.18 | -0.09 | -0.33 | -0.09 | 1.79 | 2.80 | 2.81 | 0.13 | -0.40 | 0.01 | 2.473 | 0.499 | 30.83 | 19.7 |
| 6.2 | 6.12 | 5.67 | 5.97 | 0.02 | -0.45 | 0.01 | 2.17 | 2.76 | 3.55 | 0.12 | -0.89 | 0.07 | 2.498 | 0.566 | 35.57 | 20.5 |
| 6.3 | 5.95 | 5.87 | 5.58 | 0.03 | -0.14 | -0.43 | 2.49 | 2.95 | 3.79 | 0.00 | -0.89 | -0.03 | 2.487 | 0.619 | 39.52 | 20.8 |
| 6.4 | 5.80 | 6.02 | 5.27 | 0.03 | -0.02 | -0.40 | 2.21 | 3.30 | 3.30 | 0.19 | -0.52 | -0.13 | 2.460 | 0.597 | 38.71 | 20.3 |
| 6.5 | 5.80 | 5.50 | 5.14 | -0.15 | -0.31 | -0.27 | 2.42 | 3.35 | 3.19 | 0.05 | -0.50 | -0.22 | 2.422 | 0.617 | 40.64 | 19.9 |
| 6.6 | 5.91 | 5.14 | 5.07 | -0.07 | 0.04 | -0.10 | 2.64 | 3.20 | 3.34 | 0.08 | -0.85 | -0.37 | 2.403 | 0.636 | 42.56 | 20.0 |
| 6.7 | 5.38 | 5.73 | 4.99 | -0.06 | 0.07 | -0.21 | 2.78 | 2.92 | 3.19 | 0.05 | -0.57 | -0.35 | 2.397 | 0.618 | 41.97 | 19.6 |
| 6.8 | 5.58 | 5.78 | 5.24 | -0.10 | 0.17 | -0.16 | 2.42 | 3.48 | 2.90 | 0.11 | -0.51 | -0.31 | 2.429 | 0.604 | 41.61 | 19.9 |
| 6.9 | 5.85 | 5.58 | 5.17 | -0.08 | 0.12 | -0.13 | 2.52 | 3.70 | 2.99 | 0.02 | -0.50 | -0.39 | 2.435 | 0.630 | 44.06 | 20.2 |
| 7.0 | 5.87 | 5.51 | 5.36 | 0.03 | 0.08 | -0.01 | 2.92 | 3.45 | 3.02 | 0.04 | -0.41 | -0.18 | 2.447 | 0.639 | 45.32 | 20.4 |
| 7.1 | 5.86 | 5.77 | 5.47 | -0.12 | 0.16 | -0.10 | 3.07 | 3.92 | 3.40 | -0.04 | -0.48 | -0.26 | 2.487 | 0.696 | 50.12 | 21.4 |
| 7.2 | 5.66 | 5.75 | 5.23 | -0.02 | 0.39 | -0.19 | 3.00 | 4.05 | 3.33 | -0.01 | -0.48 | -0.38 | 2.458 | 0.704 | 51.38 | 21.1 |
| 7.3 | 5.93 | 5.58 | 5.49 | 0.15 | 0.11 | -0.13 | 2.99 | 4.33 | 3.81 | 0.21 | -0.23 | -0.57 | 2.494 | 0.744 | 55.05 | 21.9 |
| 7.4 | 6.08 | 5.53 | 5.16 | -0.19 | 0.32 | 0.17 | 3.14 | 4.66 | 3.54 | 0.13 | -0.21 | -0.60 | 2.484 | 0.761 | 57.08 | 22.0 |
| 7.5 | 6.37 | 4.85 | 5.29 | -0.19 | 0.18 | 0.22 | 3.64 | 4.68 | 3.75 | 0.01 | -0.36 | -0.38 | 2.482 | 0.810 | 61.59 | 22.6 |
| 7.6 | 6.31 | 5.02 | 5.30 | -0.26 | 0.27 | 0.21 | 4.02 | 4.63 | 3.70 | 0.08 | -0.31 | -0.42 | 2.494 | 0.825 | 63.58 | 22.8 |
| 7.7 | 6.11 | 5.42 | 5.99 | -0.33 | 0.10 | 0.25 | 4.35 | 4.95 | 4.03 | -0.16 | -0.36 | -0.44 | 2.567 | 0.866 | 67.55 | 23.9 |
| 7.8 | 5.84 | 4.86 | 5.37 | -0.04 | 0.47 | 0.36 | 4.79 | 5.57 | 4.69 | -0.46 | -0.57 | -0.24 | 2.520 | 0.996 | 78.74 | 24.9 |
| 7.9 | 5.67 | 4.53 | 5.16 | 0.14 | 0.54 | 0.36 | 5.02 | 5.60 | 4.91 | -0.13 | -0.20 | -0.34 | 2.490 | 1.039 | 83.22 | 25.1 |
| 8.0 | 5.58 | 4.29 | 4.80 | -0.01 | 0.49 | 0.45 | 5.18 | 5.54 | 5.01 | 0.00 | -0.27 | -0.31 | 2.456 | 1.068 | 86.59 | 25.1 |
| 8.1 | 5.22 | 3.93 | 4.56 | 0.05 | 0.27 | 0.43 | 5.65 | 5.91 | 5.14 | -0.06 | -0.02 | -0.10 | 2.426 | 1.147 | 94.13 | 25.8 |
| 8.2 | 5.05 | 3.45 | 4.76 | 0.00 | 0.16 | 0.47 | 5.80 | 6.03 | 5.16 | -0.13 | -0.33 | 0.11 | 2.409 | 1.175 | 97.69 | 26.1 |
| 8.3 | 4.38 | 2.92 | 4.27 | -0.01 | 0.36 | 0.22 | 5.85 | 5.78 | 5.61 | -0.10 | -0.28 | 0.11 | 2.321 | 1.238 | 104.14 | 26.3 |
| 8.4 | 3.95 | 3.05 | 4.05 | 0.07 | 0.37 | 0.26 | 6.35 | 5.50 | 5.69 | -0.06 | -0.24 | 0.00 | 2.302 | 1.270 | 108.10 | 26.5 |
| 8.5 | 3.65 | 2.93 | 3.63 | 0.06 | 0.56 | 0.24 | 5.38 | 5.35 | 5.56 | -0.05 | -0.02 | 0.09 | 2.215 | 1.226 | 105.60 | 25.3 |
| 8.6 | 3.59 | 2.74 | 3.37 | 0.14 | 0.32 | 0.25 | 5.57 | 5.39 | 5.55 | -0.12 | -0.05 | 0.04 | 2.193 | 1.255 | 109.40 | 25.6 |
| 8.7 | 3.55 | 2.78 | 3.48 | 0.08 | 0.20 | 0.30 | 5.31 | 5.21 | 5.45 | -0.05 | -0.11 | 0.16 | 2.181 | 1.221 | 107.64 | 24.9 |
| 8.8 | 3.36 | 2.43 | 2.99 | 0.15 | 0.42 | 0.18 | 5.56 | 5.01 | 5.44 | 0.11 | 0.09 | 0.01 | 2.123 | 1.257 | 112.08 | 25.1 |
| 8.9 | 3.07 | 2.75 | 3.05 | 0.03 | 0.41 | 0.26 | 5.19 | 5.21 | 5.41 | -0.02 | 0.03 | -0.06 | 2.121 | 1.242 | 112.04 | 24.9 |
| 9.0 | 3.14 | 2.19 | 2.62 | 0.09 | 0.38 | 0.22 | 5.20 | 5.03 | 5.50 | -0.16 | 0.04 | 0.24 | 2.065 | 1.270 | 115.85 | 25.1 |
| 9.1 | 2.72 | 2.27 | 2.51 | 0.27 | 0.29 | 0.19 | 5.42 | 4.98 | 4.98 | -0.10 | 0.13 | 0.25 | 2.025 | 1.265 | 116.72 | 24.7 |
| 9.2 | 2.75 | 2.26 | 2.90 | 0.00 | 0.24 | 0.07 | 4.91 | 4.62 | 4.88 | -0.01 | 0.01 | 0.22 | 2.014 | 1.193 | 111.23 | 23.4 |
| 9.3 | 2.83 | 2.49 | 2.72 | 0.18 | 0.20 | 0.05 | 4.80 | 4.70 | 5.25 | 0.00 | 0.11 | 0.12 | 2.035 | 1.208 | 113.87 | 23.7 |
| 9.4 | 2.75 | 2.18 | 2.49 | 0.16 | 0.29 | 0.10 | 5.16 | 5.99 | 5.27 | -0.23 | 0.05 | 0.49 | 2.060 | 1.329 | 126.61 | 25.9 |
| 9.5 | 2.68 | 1.96 | 2.42 | 0.09 | 0.24 | 0.02 | 5.21 | 4.79 | 5.12 | 0.17 | 0.16 | 0.10 | 1.989 | 1.266 | 121.94 | 24.5 |
| 9.6 | 2.66 | 1.95 | 2.40 | 0.10 | 0.17 | -0.01 | 5.11 | 4.79 | 5.18 | 0.06 | 0.13 | 0.16 | 1.985 | 1.266 | 123.21 | 24.5 |
| 9.7 | 2.54 | 2.07 | 2.22 | 0.20 | 0.19 | -0.04 | 5.26 | 4.90 | 5.43 | 0.11 | 0.18 | 0.17 | 1.994 | 1.303 | 128.14 | 25.2 |
| 9.8 | 2.48 | 1.74 | 1.91 | 0.02 | 0.15 | -0.09 | 5.25 | 4.85 | 5.24 | 0.23 | 0.07 | 0.03 | 1.943 | 1.316 | 130.71 | 25.3 |
| 9.9 | 2.10 | 1.78 | 1.92 | 0.07 | 0.31 | 0.05 | 5.62 | 4.87 | 5.25 | 0.19 | 0.22 | 0.14 | 1.940 | 1.353 | 135.71 | 25.9 |
| 10.0 | 1.63 | 1.65 | 1.55 | 0.03 | -0.01 | -0.01 | 5.28 | 4.66 | 5.12 | 0.21 | 0.31 | 0.11 | 1.855 | 1.354 | 137.22 | 25.6 |
| 10.1 | 1.45 | 1.65 | 1.56 | -0.04 | -0.04 | -0.10 | 4.97 | 4.74 | 4.99 | 0.12 | 0.19 | 0.15 | 1.830 | 1.339 | 137.05 | 25.3 |
| 10.2 | 1.82 | 1.45 | 1.45 | -0.02 | -0.07 | -0.07 | 4.82 | 4.86 | 4.99 | 0.15 | 0.05 | 0.06 | 1.832 | 1.334 | 137.93 | 25.2 |
| 10.3 | 1.52 | 1.31 | 1.26 | 0.01 | 0.00 | -0.13 | 4.97 | 4.60 | 4.86 | 0.12 | 0.14 | -0.04 | 1.784 | 1.348 | 140.74 | 25.4 |
| 10.4 | 1.53 | 1.36 | 1.32 | -0.14 | -0.03 | -0.09 | 4.75 | 4.61 | 4.81 | 0.11 | 0.13 | 0.00 | 1.780 | 1.327 | 139.93 | 25.0 |
| 10.5 | 1.32 | 1.13 | 1.18 | -0.08 | 0.03 | -0.01 | 4.80 | 4.65 | 4.74 | -0.01 | 0.08 | 0.01 | 1.745 | 1.355 | 144.19 | 25.5 |
| 10.6 | 1.36 | 1.18 | 1.03 | -0.03 | -0.08 | -0.01 | 4.89 | 4.62 | 4.76 | 0.09 | 0.09 | 0.08 | 1.746 | 1.363 | 146.48 | 25.7 |
| 10.7 | 1.20 | 0.99 | 0.86 | -0.06 | -0.01 | -0.07 | 4.74 | 4.67 | 4.59 | 0.08 | -0.05 | 0.12 | 1.702 | 1.371 | 148.67 | 25.8 |
| 10.8 | 1.12 | 0.90 | 0.97 | -0.13 | 0.08 | -0.12 | 4.56 | 4.57 | 4.41 | 0.01 | 0.06 | 0.11 | 1.677 | 1.346 | 147.34 | 25.3 |
| 10.9 | 1.13 | 0.79 | 1.07 | 0.02 | 0.01 | -0.12 | 4.61 | 4.41 | 4.42 | 0.03 | 0.00 | 0.10 | 1.672 | 1.341 | 148.11 | 25.2 |
| 11.0 | 0.99 | 0.71 | 0.97 | -0.12 | 0.05 | -0.20 | 4.57 | 4.25 | 4.47 | 0.02 | -0.03 | -0.01 | 1.645 | 1.347 | 150.20 | 25.4 |
| 11.1 | 1.09 | 0.90 | 0.90 | -0.01 | 0.04 | -0.14 | 4.44 | 4.14 | 4.32 | 0.02 | 0.05 | -0.02 | 1.638 | 1.312 | 147.64 | 24.5 |
| 11.2 | 0.93 | 0.84 | 0.84 | -0.07 | 0.03 | -0.09 | 4.35 | 4.19 | 4.34 | 0.01 | 0.02 | -0.09 | 1.620 | 1.325 | 150.36 | 24.8 |
| 11.3 | 0.91 | 0.87 | 0.88 | -0.07 | -0.01 | -0.04 | 4.31 | 4.20 | 4.27 | -0.01 | -0.01 | 0.05 | 1.618 | 1.316 | 150.78 | 24.6 |
| 11.4 | 0.86 | 0.79 | 0.83 | -0.10 | 0.05 | -0.17 | 4.35 | 4.10 | 4.39 | 0.01 | -0.08 | -0.10 | 1.610 | 1.330 | 153.63 | 25.0 |
| 11.5 | 0.96 | 0.97 | 0.71 | -0.09 | 0.11 | -0.06 | 4.22 | 4.16 | 4.21 | -0.06 | -0.04 | -0.14 | 1.607 | 1.305 | 152.11 | 24.4 |
| 11.6 | 1.04 | 1.03 | 0.84 | -0.02 | 0.11 | 0.04 | 4.30 | 4.22 | 4.07 | 0.02 | 0.08 | -0.15 | 1.624 | 1.292 | 151.86 | 24.1 |
| 11.7 | 0.91 | 0.93 | 0.78 | -0.07 | 0.09 | -0.06 | 4.39 | 4.34 | 4.17 | -0.05 | 0.06 | -0.07 | 1.622 | 1.326 | 157.21 | 24.9 |
| 11.8 | 0.75 | 0.99 | 0.91 | 0.03 | 0.03 | 0.05 | 4.40 | 4.66 | 4.37 | -0.03 | 0.07 | -0.11 | 1.650 | 1.357 | 162.28 | 25.5 |
| 11.9 | 0.73 | 0.55 | 0.73 | -0.05 | 0.08 | 0.09 | 4.33 | 4.79 | 4.49 | -0.01 | 0.00 | 0.02 | 1.621 | 1.399 | 168.74 | 26.5 |
| 12.0 | 0.75 | -0.16 | 0.67 | -0.07 | 0.15 | -0.02 | 4.58 | 5.12 | 4.89 | -0.03 | 0.06 | 0.02 | 1.628 | 1.494 | 181.70 | 28.8 |
| 12.1 | 0.52 | -0.35 | -0.03 | 0.22 | 0.09 | 0.28 | 4.84 | 4.62 | 4.75 | -0.04 | 0.09 | 0.02 | 1.546 | 1.532 | 187.83 | 30.1 |
| 12.2 | 0.29 | -0.57 | 0.14 | -0.01 | 0.01 | 0.07 | 4.88 | 4.54 | 4.61 | 0.03 | 0.08 | 0.18 | 1.522 | 1.536 | 189.99 | 30.3 |
| 12.3 | -0.02 | -0.55 | -0.10 | -0.09 | 0.09 | 0.00 | 4.80 | 3.99 | 4.74 | 0.11 | 0.03 | 0.10 | 1.464 | 1.539 | 191.84 | 30.7 |
| 12.4 | -0.47 | -0.63 | -0.47 | -0.13 | 0.13 | -0.01 | 5.01 | 4.07 | 4.78 | -0.19 | 0.14 | 0.15 | 1.437 | 1.607 | 202.01 | 32.6 |
| 12.5 | -1.00 | -0.78 | -1.17 | -0.01 | 0.01 | 0.01 | 4.56 | 3.74 | 4.67 | -0.14 | 0.13 | 0.15 | 1.313 | 1.646 | 208.57 | 34.8 |
| 12.6 | -0.72 | -0.72 | -1.47 | 0.02 | -0.11 | -0.18 | 4.07 | 3.67 | 3.84 | -0.09 | 0.16 | 0.15 | 1.227 | 1.574 | 201.01 | 34.0 |
| 12.7 | -1.09 | -0.88 | -1.11 | 0.08 | -0.02 | -0.19 | 4.10 | 3.44 | 3.49 | -0.09 | 0.00 | 0.04 | 1.181 | 1.557 | 200.39 | 34.2 |
| 12.8 | -1.03 | -0.72 | -1.25 | 0.06 | -0.07 | -0.16 | 3.65 | 3.30 | 3.28 | -0.07 | 0.10 | -0.07 | 1.130 | 1.508 | 195.68 | 33.7 |
| 13.0 | -1.08 | -0.96 | -1.09 | -0.06 | -0.07 | -0.12 | 3.30 | 3.06 | 2.88 | 0.16 | 0.04 | -0.09 | 1.051 | 1.466 | 193.14 | 33.9 |
| 13.5 | -0.66 | -0.62 | -0.72 | 0.01 | 0.03 | -0.02 | 2.42 | 2.38 | 2.42 | 0.05 | 0.02 | -0.12 | 0.957 | 1.258 | 172.16 | 29.3 |
| 14.0 | -0.24 | -0.38 | -0.35 | 0.01 | 0.07 | 0.06 | 2.23 | 2.17 | 2.16 | -0.03 | -0.01 | -0.08 | 0.972 | 1.125 | 159.66 | 24.6 |
| 14.5 | -0.36 | -0.05 | -0.35 | -0.02 | 0.01 | 0.03 | 2.33 | 2.43 | 2.31 | -0.02 | 0.01 | -0.02 | 1.029 | 1.145 | 168.28 | 24.3 |
| 15.0 | -0.48 | -0.74 | -0.62 | -0.01 | 0.02 | 0.02 | 2.05 | 2.08 | 2.01 | 0.03 | 0.06 | 0.02 | 0.872 | 1.172 | 178.22 | 28.5 |
| 15.5 | -0.54 | -0.75 | -0.75 | -0.04 | 0.02 | 0.08 | 1.83 | 1.62 | 1.53 | 0.06 | 0.06 | -0.06 | 0.746 | 1.112 | 174.63 | 30.5 |
| 16.0 | -0.45 | -0.45 | -0.39 | -0.03 | -0.04 | 0.05 | 1.37 | 1.19 | 1.16 | -0.01 | 0.04 | -0.07 | 0.664 | 0.934 | 151.43 | 27.1 |
| 16.5 | -0.17 | -0.06 | -0.03 | 0.00 | 0.02 | 0.04 | 1.29 | 1.02 | 1.14 | -0.02 | 0.02 | 0.00 | 0.728 | 0.787 | 131.54 | 19.2 |
| 17.0 | -0.01 | 0.15 | 0.13 | -0.01 | 0.00 | 0.07 | 1.25 | 1.05 | 1.14 | -0.01 | 0.04 | -0.01 | 0.787 | 0.728 | 125.49 | 15.5 |
| 17.5 | -0.02 | 0.15 | 0.19 | -0.03 | -0.06 | 0.03 | 1.07 | 1.06 | 1.03 | 0.02 | 0.03 | 0.01 | 0.763 | 0.691 | 122.50 | 15.0 |
| 18.0 | 0.07 | 0.24 | 0.29 | -0.02 | -0.01 | 0.03 | 1.02 | 1.00 | 0.95 | 0.00 | 0.01 | -0.01 | 0.778 | 0.637 | 116.13 | 12.8 |
| 18.5 | 0.25 | 0.39 | 0.43 | 0.00 | 0.00 | 0.04 | 0.94 | 0.93 | 0.90 | 0.00 | -0.01 | -0.01 | 0.821 | 0.562 | 105.29 | 9.6 |
| 19.0 | 0.40 | 0.54 | 0.60 | 0.00 | -0.01 | 0.05 | 1.00 | 1.10 | 1.10 | 0.02 | -0.02 | 0.00 | 0.922 | 0.578 | 111.29 | 8.6 |
| 19.5 | 0.42 | 0.58 | 0.55 | 0.01 | 0.02 | 0.04 | 1.09 | 1.17 | 1.16 | 0.02 | 0.02 | 0.02 | 0.940 | 0.607 | 119.89 | 9.1 |
| 20.0 | 0.35 | 0.43 | 0.46 | 0.00 | -0.01 | 0.03 | 1.08 | 1.08 | 1.09 | 0.00 | 0.02 | 0.05 | 0.888 | 0.611 | 123.83 | 9.8 |

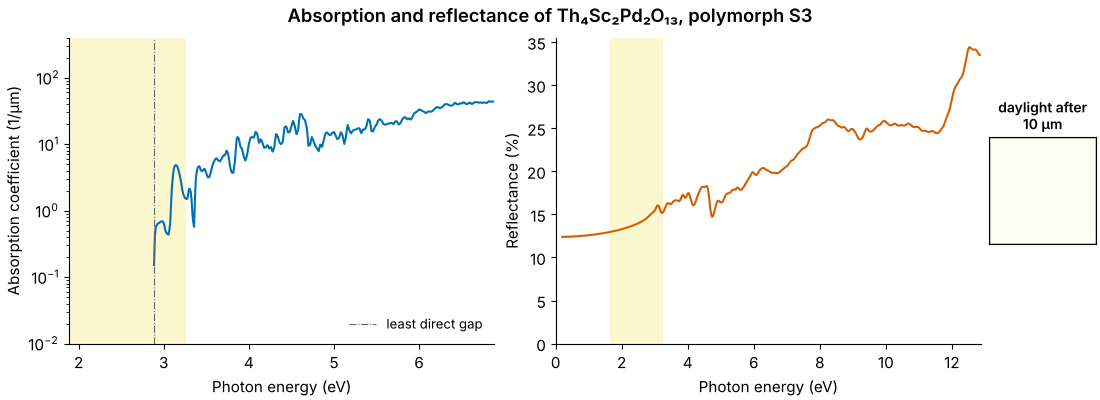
The absorption coefficient of the mean permittivity (left), and the reflectance face on as a mean over polarisations, smoothed by 0.05 eV (middle), moved up by 1.46 eV to HSE06's gap. Yellow marks the visible range. The square is the colour of daylight after 10 µm of the crystal, with no loss to reflection.

Daylight that has passed 10 µm of the crystal has the CIELAB coordinates L* 100, a* -4, b* 7, which is pale yellow-green. With no shift it has L* 0, a* 2, b* 0, which is black. Daylight and the eye are the CIE's standards, D65 and the observer of 1931.

These are the most prominent peaks of the mean ε₂ between bands below 13 eV, after smoothing by 0.1 eV. The shares are those of the transitions within 0.25 eV of each, by the shells on which they start and end.

| Energy (eV) | ε₂ | Largest shares |
| --- | --- | --- |
| 4.56 | 1.85 | Pd d → Pd d 36%, Pd d → O p 19% and O p → Pd d 17% |
| 8.32 | 5.63 | O p → Th f 42%, O p → Sc d 11% and Pd d → Th f 10% |
| 12.04 | 4.72 | O p → Th d 26%, O p → Th f 17% and O p → Sc d 11% |

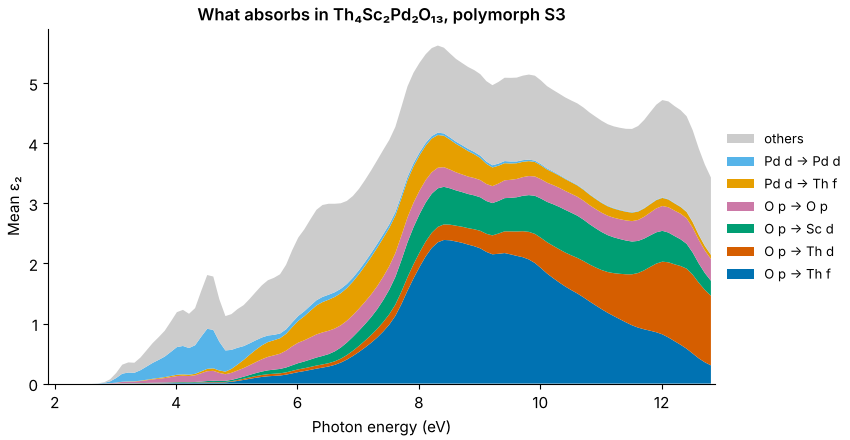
The mean ε₂, moved up by 1.46 eV to HSE06's gap, smoothed by 0.1 eV and split by the shells on which its transitions start and end. The shares are those at the coarser mesh's points, by the states' weights in the atoms' spheres.

#### Energy loss and films

A fast electron loses energy in proportion to −Im(1/ε), which peaks at a plasmon, where ε₁ passes through zero. A peak at which ε₁ stays far from zero comes from transitions between bands, and the main plasmon can lie above the range shown. Local fields, which are left out, move such peaks, and transitions above 30 eV count here only by their static part. The curve is highest near the end of its range, and isn't reliable there, since local fields can damp such a rise strongly and the calculated bands are running out.

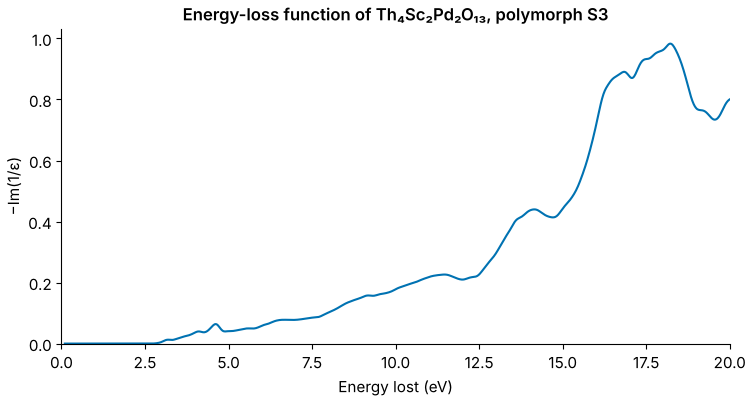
The loss function of the mean permittivity, as fast electrons would see it at small angles, moved up by 1.46 eV to HSE06's gap, smoothed by 0.1 eV.

| Peak (eV) | −Im(1/ε) | ε₁ there | ε₂ there |
| --- | --- | --- | --- |
| 18.22 | 0.98 | 0.24 | 0.93 |

A free-standing film of thickness d passes the share |(1 − r²) e^(iδ) / (1 − r² e^(2iδ))|² of the light, with r = (√ε − 1)/(√ε + 1) and δ = 2π √ε d/λ. The table gives it in %, for the mean permittivity.

| Wavelength (nm) | 50 nm | 200 nm | 1000 nm |
| --- | --- | --- | --- |
| 193 | 8.1 | 0.0 | 0.0 |
| 248 | 38.7 | 3.3 | 0.0 |
| 355 | 51.0 | 29.6 | 1.5 |
| 405 | 53.1 | 57.7 | 37.1 |
| 486 | 57.3 | 80.8 | 97.6 |
| 589 | 62.7 | 58.6 | 66.4 |
| 656 | 66.2 | 68.1 | 59.0 |
| 1064 | 81.6 | 80.2 | 98.8 |
| 1550 | 90.0 | 60.8 | 70.3 |
| 2500 | 95.8 | 67.2 | 67.7 |

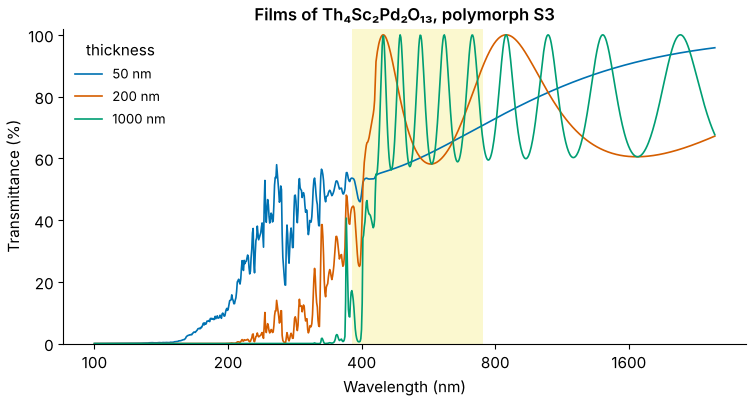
The transmittance of free-standing films of fine grains, with their interference fringes, moved up by 1.46 eV to HSE06's gap. Yellow marks the visible range.

#### Refractive index

Under the gap the principal indices are the roots of the tensor's eigenvalues, and the birefringence is the greatest less the least. The lattice's part, which lowers the index in the infrared, is left out.

| Wavelength (nm) | Least | Middle | Greatest | Mean | Birefringence |
| --- | --- | --- | --- | --- | --- |
| 486 | 2.129 | 2.175 | 2.295 | 2.200 | 0.166 |
| 589 | 2.091 | 2.137 | 2.235 | 2.154 | 0.144 |
| 656 | 2.078 | 2.124 | 2.215 | 2.139 | 0.137 |
| 1064 | 2.049 | 2.092 | 2.172 | 2.104 | 0.123 |
| 1550 | 2.040 | 2.083 | 2.159 | 2.094 | 0.119 |
| 2500 | 2.036 | 2.078 | 2.153 | 2.089 | 0.117 |
| 5000 | 2.034 | 2.076 | 2.150 | 2.086 | 0.116 |

The Abbe number is (n₅₈₉ − 1)/(n₄₈₆ − n₆₅₆) = 1.1545/0.06075 = 19. Infrared phonons and excitons, which are missing, would both lower it.

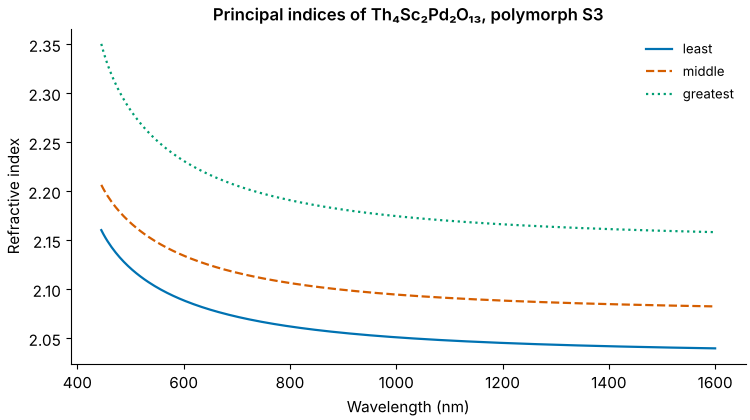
The three principal refractive indices where the crystal doesn't absorb by direct transitions, moved up by 1.46 eV to HSE06's gap. The lattice's part is left out.

Up to 2.16 eV the mean permittivity fits Sellmeier's form n² = 2.9808 + 1.3712 λ²/(λ² − 0.06111), with λ in µm, and misses by 1.9e-04 as a root mean square. From it come the group index, n − λ dn/dλ, and the dispersion of the group velocity, λ³/(2πc²) d²n/dλ². The lattice's part, which turns the dispersion negative in the infrared, is left out.

| Wavelength (nm) | Index | Group index | Dispersion (fs²/mm) |
| --- | --- | --- | --- |
| 589 | 2.155 | 2.320 | 651 |
| 656 | 2.140 | 2.263 | 518 |
| 1064 | 2.105 | 2.144 | 238 |
| 1550 | 2.095 | 2.112 | 149 |
| 2500 | 2.089 | 2.096 | 88 |

#### Excitons

The gap is indirect, so this is the exciton between the two band edges, and not the one that light makes directly. The band structure's run gave the edges' curvatures along x, y and z, as inverse masses in units of the free electron's: 0.336, 0.178, 0.010 for holes and 0.241, 0.199, 0.010 for electrons. Their means are 0.175 and 0.150, so the reduced mass is μ = 1/(0.175 + 0.150) = 3.080. With the electronic permittivity ε = 4.35, the hydrogen model binds an exciton by 13.606 eV × μ/ε² = 2213 meV, at a radius of 0.529 Å × ε/μ = 0.7 Å. That radius is under 8 Å, the least at which the model is trusted here, so the number only says that the exciton is tightly bound.

#### As a solar absorber

A film of thickness d with a mirror behind it absorbs the share 1 − exp(−2αd) of each energy in the standard spectrum AM1.5G (ASTM G173, 1000 W/m²), which gives its short-circuit current J. Its dark current is taken as the emission of a perfect absorber with its gap of 2.8617 eV, without spin–orbit coupling, at 300 K: J₀ = 2πq (kT)³ (x² + 2x + 2) exp(−x)/(h³c²) = 2.88e-42 mA/cm², with q the electron's charge and x the gap over kT. So a weak edge lowers the current, and isn't allowed to raise the open-circuit voltage, V = kT ln(J/J₀ + 1)/q. The efficiency is the greatest power on the diode's curve, J × V × the fill factor, over the sunlight's. All the sunlight above the gap would give 2.7 mA/cm² and 6.3%, which is Shockley and Queisser's limit. Defects, reflection and transport are left out.

| Thickness (nm) | J (mA/cm²) | Share of the light above the gap (%) | V (V) | Fill factor | Efficiency (%) |
| --- | --- | --- | --- | --- | --- |
| 50 | 0.49 | 18 | 2.454 | 0.942 | 1.1 |
| 100 | 0.83 | 31 | 2.468 | 0.942 | 1.9 |
| 200 | 1.24 | 47 | 2.478 | 0.942 | 2.9 |
| 500 | 1.79 | 67 | 2.488 | 0.943 | 4.2 |
| 1000 | 2.14 | 80 | 2.492 | 0.943 | 5.0 |
| 2000 | 2.40 | 90 | 2.495 | 0.943 | 5.6 |
| 5000 | 2.51 | 94 | 2.497 | 0.943 | 5.9 |

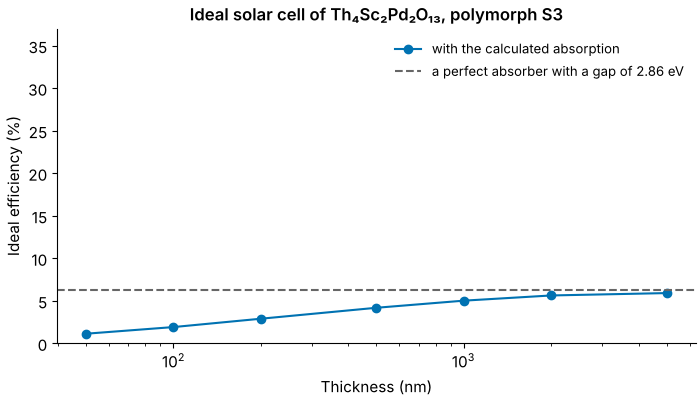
An ideal solar cell's efficiency against the film's thickness, with two passes of the light and a perfect absorber's dark current.

#### Error bars

Each value was found again from the coarser mesh's spectrum, and with the gap raised by its own error bar. Its error bar is the root of the sum of the two changes' squares. That covers the sampling of the Brillouin zone alone, and not along a₂ and a₃, where both meshes have the same count. The last column has each value with r²SCAN+rVV10's own gap, and so shows how much it hangs on the functional. Neither covers excitons, local fields or the lattice's motion.

|  | Finer mesh | Coarser mesh | Gap raised by its error bar | ± | With no shift |
| --- | --- | --- | --- | --- | --- |
| Mean electronic permittivity after the shift | 4.352 | 4.362 | 4.351 | 0.010 | 5.079 |
| Least principal permittivity | 4.133 | 4.139 | 4.132 | 0.006 | 4.765 |
| Greatest principal permittivity | 4.616 | 4.630 | 4.615 | 0.013 | 5.479 |
| Mean index at 589 nm | 2.1545 | 2.1568 | 2.1541 | 0.0023 | – |
| Birefringence at 589 nm without local fields | 0.1437 | 0.1456 | 0.1436 | 0.0019 | – |
| Abbe number | 19.0 | 19.2 | 19.0 | 0.2 | – |
| Energy at which absorption first reaches 1 per µm (eV) | 3.083 | 3.086 | 3.084 | 0.003 | 1.631 |
| Absorption 0.5 eV above the least direct gap (1/µm) | 3.72 | 2.73 | 3.57 | 1.00 | 2.19 |
| Absorption 1 eV above the least direct gap (1/µm) | 11.44 | 7.72 | 11.40 | 3.72 | 6.98 |
| Ideal solar efficiency of a 500 nm film (%) | 4.19 | 3.84 | 4.18 | 0.34 | 23.35 |
| Ideal solar efficiency of a 2 µm film (%) | 5.63 | 5.27 | 5.62 | 0.37 | 29.54 |
| Solar limit of a perfect absorber with the same gap (%) | 6.26 | 6.26 | 6.23 | 0.03 | 33.42 |
| Reflectance at 589 nm (%) | 13.39 | 13.43 | 13.39 | 0.03 | 17.81 |

The error bar of HSE06's gaps is the 0.0027 eV between its two meshes, and covers the mesh alone.

#### Limits

The shift rests on HSE06. Another hybrid can give another gap, which the error bars don't cover.

The exciton's radius is too small for the hydrogen model, so its binding is only a rough size.

Local fields differ between the axes, so they can change the birefringence by far more than its error bar here. A self-consistent response to a field includes them, and this spectrum doesn't.

```

mean index at 589 nm: 2.220, not 2.154 (3% more)
local fields are still left out, and the other values, tables and pictures keep the first bands
wall time: 1721 s on 16 CPU cores (AMD EPYC)
```

Further known sources of error: the limited number of empty bands.

## Carrier masses of Th4Sc2Pd2O13 (S3)

The bands are VASP's, in r²SCAN, with a Hubbard U where the polymorph has one.

The values are those of state S3, which stands for the polymorph.

### The bands

The cell, in Å, is the one relaxed in r²SCAN+rVV10, with 42 atoms. Tensors below are in its Cartesian frame, directions in square brackets are the nearest short multiples of its vectors, within 8°, and k-points are fractions of its reciprocal vectors.

```
    3.9515    -0.0040    -0.0066
   -0.0317    10.9917    -0.0146
   -1.6706    -0.2733    13.3389
```

The density was found in r²SCAN without spin–orbit coupling, in VASP, with plane waves to 500 eV on a 7×3×2 mesh. rVV10, which serves the forces, is left out.

VASP printed these iterations, with the energy, its change and the residuals:

```
       N       E                     dE             d eps       ncg     rms          rms(c)
DAV:   1    -0.113345479183E+04   -0.11335E+04   -0.69073E+01 17616   0.114E+02    0.815E+01
DAV:   2    -0.125374770920E+04   -0.12029E+03   -0.18418E+03 16384   0.200E+02    0.878E+01
DAV:   3    -0.112648016896E+04    0.12727E+03   -0.66228E+02 17208   0.182E+02    0.798E+01
DAV:   4    -0.110579623127E+04    0.20684E+02   -0.12796E+02 18560   0.560E+01    0.639E+01
DAV:   5    -0.107851394202E+04    0.27282E+02   -0.38396E+01 18312   0.392E+01    0.503E+01
DAV:   6    -0.104761612974E+04    0.30898E+02   -0.31311E+01 17480   0.409E+01    0.358E+01
DAV:   7    -0.102911573671E+04    0.18500E+02   -0.39478E+01 16944   0.412E+01    0.166E+01
DAV:   8    -0.102991584896E+04   -0.80011E+00   -0.10104E+01 17776   0.264E+01    0.139E+01
DAV:   9    -0.103188800655E+04   -0.19722E+01   -0.71687E+00 18344   0.162E+01    0.146E+01
DAV:  10    -0.103006372367E+04    0.18243E+01   -0.49184E+00 18056   0.109E+01    0.103E+01
DAV:  11    -0.102956391720E+04    0.49981E+00   -0.10810E+00 18096   0.504E+00    0.937E+00
DAV:  12    -0.102839273849E+04    0.11712E+01   -0.86372E-01 18720   0.528E+00    0.778E+00
DAV:  13    -0.102726761270E+04    0.11251E+01   -0.99711E-01 18800   0.572E+00    0.606E+00
DAV:  14    -0.102708939238E+04    0.17822E+00   -0.35894E-01 18792   0.290E+00    0.543E+00
DAV:  15    -0.102647725900E+04    0.61213E+00   -0.34834E-01 17440   0.398E+00    0.434E+00
DAV:  16    -0.102583973140E+04    0.63753E+00   -0.12069E+00 17504   0.657E+00    0.317E+00
DAV:  17    -0.102595584171E+04   -0.11611E+00   -0.46571E-01 18624   0.269E+00    0.384E+00
DAV:  18    -0.102584936639E+04    0.10648E+00   -0.11965E-01 18184   0.251E+00    0.366E+00
DAV:  19    -0.102581232010E+04    0.37046E-01   -0.78038E-02 19032   0.130E+00    0.389E+00
DAV:  20    -0.102570147215E+04    0.11085E+00   -0.80073E-02 18040   0.200E+00    0.323E+00
DAV:  21    -0.102564402669E+04    0.57445E-01   -0.88657E-02 17664   0.150E+00    0.318E+00
DAV:  22    -0.102559415281E+04    0.49874E-01   -0.40089E-02 18056   0.135E+00    0.299E+00
DAV:  23    -0.102553509343E+04    0.59059E-01   -0.62869E-02 17192   0.201E+00    0.235E+00
DAV:  24    -0.102551678687E+04    0.18307E-01   -0.80362E-02 17528   0.133E+00    0.226E+00
DAV:  25    -0.102551641112E+04    0.37575E-03   -0.20994E-02 17712   0.548E-01    0.208E+00
DAV:  26    -0.102551582953E+04    0.58159E-03   -0.37342E-03 17448   0.322E-01    0.202E+00
DAV:  27    -0.102551449793E+04    0.13316E-02   -0.80332E-04 13448   0.174E-01    0.191E+00
DAV:  28    -0.102551014492E+04    0.43530E-02   -0.52286E-03 16688   0.427E-01    0.130E+00
DAV:  29    -0.102550596731E+04    0.41776E-02   -0.15874E-02 16720   0.675E-01    0.458E-01
DAV:  30    -0.102550510267E+04    0.86464E-03   -0.88753E-03 16680   0.416E-01    0.633E-01
DAV:  31    -0.102550608770E+04   -0.98503E-03   -0.14046E-03 15408   0.263E-01    0.756E-01
DAV:  32    -0.102550407306E+04    0.20146E-02   -0.28366E-03 16152   0.487E-01    0.452E-01
DAV:  33    -0.102550394817E+04    0.12489E-03   -0.31379E-03 16344   0.231E-01    0.282E-01
DAV:  34    -0.102550401399E+04   -0.65827E-04   -0.41234E-04  9984   0.125E-01    0.238E-01
DAV:  35    -0.102550398584E+04    0.28156E-04   -0.80103E-05  7392   0.921E-02    0.210E-01
DAV:  36    -0.102550380252E+04    0.18331E-03   -0.85246E-05  7392   0.104E-01    0.143E-01
DAV:  37    -0.102550378051E+04    0.22019E-04   -0.22914E-04  8432   0.872E-02    0.128E-01
DAV:  38    -0.102550378115E+04   -0.64355E-06   -0.74140E-05  7392   0.840E-02
   1 F= -.10255038E+04 E0= -.10255038E+04  d E =-.560064E-63
```

Transport needs the bands' slopes within a few kT of each edge, which a uniform mesh smooths over where a valley is narrow. So the levels were found on a 10×4×4 mesh. No band bends sharply enough near an edge to need a finer spacing there. The mesh has 84 distinct k-points. 11 valence and 4 conduction bands come within 1.2 eV of the edges, and BoltzTraP2 fitted each by a Fourier series that reaches 98 Å in real space. The density, the levels and the fit took 8868 s on 16 CPUs (AMD EPYC).

These are the levels in eV that VASP returned at those k-points, beginning with the nearest to either edge. V1 is the highest valence level and C1 the lowest conduction level.

| k | V3 | V2 | V1 | C1 | C2 | C3 |
| --- | --- | --- | --- | --- | --- | --- |
| (0, 0.5, 0.5) | 5.5807 | 5.8450 | 6.0706 | 7.5028 | 8.0106 | 8.1637 |
| (0, 0, 0.5) | 5.5687 | 5.8531 | 6.0467 | 7.4753 | 7.9604 | 8.2090 |
| (0, 0.5, 0.25) | 5.5794 | 5.8444 | 6.0703 | 7.5048 | 8.0126 | 8.1658 |
| (0, 0.5, 0) | 5.5780 | 5.8438 | 6.0701 | 7.5068 | 8.0145 | 8.1679 |
| (0, 0, 0.25) | 5.5683 | 5.8521 | 6.0470 | 7.4761 | 7.9609 | 8.2093 |
| (0, 0, 0) | 5.5679 | 5.8511 | 6.0472 | 7.4767 | 7.9613 | 8.2093 |
| (0, 0.25, 0.25) | 5.5740 | 5.8474 | 6.0594 | 7.4890 | 7.9875 | 8.1859 |
| (0, 0.25, 0) | 5.5733 | 5.8470 | 6.0593 | 7.4912 | 7.9883 | 8.1864 |
| (0, 0.25, 0.5) | 5.5755 | 5.8484 | 6.0592 | 7.4883 | 7.9866 | 8.1836 |
| (0, 0.25, −0.25) | 5.5747 | 5.8479 | 6.0591 | 7.4905 | 7.9873 | 8.1841 |
| (0.1, 0.25, 0.5) | 5.5762 | 5.8376 | 6.0353 | 7.4971 | 8.0236 | 8.1811 |
| (0.1, 0, 0.5) | 5.5545 | 5.8405 | 6.0210 | 7.4978 | 7.9771 | 8.2124 |
| (0.1, 0, −0.25) | 5.5545 | 5.8399 | 6.0212 | 7.4981 | 7.9763 | 8.2125 |
| (0.1, 0.25, 0.25) | 5.5747 | 5.8371 | 6.0356 | 7.4981 | 8.0234 | 8.1833 |
| (0.1, 0, 0.25) | 5.5540 | 5.8398 | 6.0213 | 7.4985 | 7.9775 | 8.2119 |
| (0.1, 0, 0) | 5.5540 | 5.8393 | 6.0216 | 7.4990 | 7.9769 | 8.2120 |
| (0.1, 0.25, −0.25) | 5.5761 | 5.8373 | 6.0352 | 7.4992 | 8.0225 | 8.1823 |
| (0.1, 0.25, 0) | 5.5746 | 5.8367 | 6.0355 | 7.5002 | 8.0224 | 8.1846 |
| (0.1, 0.5, 0) | 5.5765 | 5.8352 | 6.0411 | 7.5222 | 8.0353 | 8.1784 |
| (0.1, 0.5, 0.5) | 5.5783 | 5.8354 | 6.0411 | 7.5187 | 8.0326 | 8.1754 |
| (0.1, 0.5, −0.25) | 5.5785 | 5.8351 | 6.0411 | 7.5202 | 8.0342 | 8.1764 |
| (0.1, 0.5, 0.25) | 5.5763 | 5.8354 | 6.0410 | 7.5205 | 8.0336 | 8.1774 |
| (0.1, −0.25, 0) | 5.5629 | 5.8367 | 6.0279 | 7.5204 | 7.9898 | 8.2005 |
| (0.1, −0.25, −0.25) | 5.5645 | 5.8367 | 6.0278 | 7.5187 | 7.9884 | 8.2012 |
| (0.1, −0.25, 0.25) | 5.5628 | 5.8371 | 6.0275 | 7.5205 | 7.9889 | 8.1999 |
| (0.1, −0.25, 0.5) | 5.5644 | 5.8371 | 6.0275 | 7.5187 | 7.9875 | 8.2005 |
| (0.2, 0.25, 0.5) | 5.5586 | 5.8153 | 5.9767 | 7.5500 | 8.0676 | 8.1920 |
| (0.2, 0.25, 0.25) | 5.5583 | 5.8154 | 5.9772 | 7.5507 | 8.0658 | 8.1933 |
| (0.2, 0, −0.25) | 5.5493 | 5.8118 | 5.9661 | 7.5513 | 8.0140 | 8.2189 |
| (0.2, 0.25, −0.25) | 5.5585 | 5.8148 | 5.9773 | 7.5513 | 8.0662 | 8.1935 |
| (0.2, 0, 0.5) | 5.5486 | 5.8128 | 5.9653 | 7.5515 | 8.0150 | 8.2192 |
| (0.2, 0, 0) | 5.5483 | 5.8117 | 5.9670 | 7.5519 | 8.0132 | 8.2182 |
| (0.2, 0.25, 0) | 5.5582 | 5.8149 | 5.9778 | 7.5520 | 8.0645 | 8.1947 |
| (0.2, 0, 0.25) | 5.5476 | 5.8128 | 5.9663 | 7.5521 | 8.0143 | 8.2186 |
| (0.2, 0.5, 0.5) | 5.5652 | 5.8118 | 5.9758 | 7.5647 | 8.0815 | 8.1957 |
| (0.2, 0.5, −0.25) | 5.5661 | 5.8114 | 5.9766 | 7.5654 | 8.0833 | 8.1956 |
| (0.2, −0.25, −0.25) | 5.5602 | 5.8082 | 5.9651 | 7.5655 | 8.0275 | 8.2179 |
| (0.2, 0.5, 0.25) | 5.5637 | 5.8124 | 5.9758 | 7.5659 | 8.0809 | 8.1968 |
| (0.2, −0.25, 0.5) | 5.5588 | 5.8091 | 5.9642 | 7.5664 | 8.0268 | 8.2190 |
| (0.2, 0.5, 0) | 5.5646 | 5.8120 | 5.9766 | 7.5665 | 8.0828 | 8.1965 |
| (0.2, −0.25, 0) | 5.5583 | 5.8086 | 5.9655 | 7.5666 | 8.0276 | 8.2170 |
| (0.2, −0.25, 0.25) | 5.5569 | 5.8095 | 5.9646 | 7.5675 | 8.0269 | 8.2181 |
| (0.5, 0, 0.5) | 5.5066 | 5.8090 | 5.9356 | 7.6716 | 8.0487 | 8.2316 |
| (0.3, 0, −0.25) | 5.5445 | 5.7967 | 5.9219 | 7.6103 | 8.0427 | 8.2258 |
| (0.3, 0, 0) | 5.5448 | 5.7962 | 5.9229 | 7.6106 | 8.0412 | 8.2261 |
| (0.3, 0, 0.5) | 5.5431 | 5.7979 | 5.9208 | 7.6109 | 8.0440 | 8.2262 |
| (0.5, 0, 0.25) | 5.5067 | 5.8097 | 5.9349 | 7.6712 | 8.0478 | 8.2327 |
| (0.3, 0, 0.25) | 5.5435 | 5.7974 | 5.9218 | 7.6112 | 8.0425 | 8.2267 |
| (0.5, 0, 0) | 5.5068 | 5.8104 | 5.9343 | 7.6708 | 8.0468 | 8.2337 |
| (0.5, 0.25, −0.25) | 5.5103 | 5.8024 | 5.9332 | 7.6807 | 8.0918 | 8.2271 |
| (0.5, 0.25, 0.5) | 5.5110 | 5.8015 | 5.9330 | 7.6798 | 8.0916 | 8.2260 |
| (0.5, 0.25, 0) | 5.5103 | 5.8035 | 5.9326 | 7.6798 | 8.0902 | 8.2273 |
| (0.5, 0.25, 0.25) | 5.5110 | 5.8026 | 5.9323 | 7.6788 | 8.0900 | 8.2262 |
| (0.5, 0.5, 0) | 5.5143 | 5.7961 | 5.9310 | 7.6888 | 8.1678 | 8.1955 |
| (0.5, 0.5, 0.25) | 5.5152 | 5.7948 | 5.9307 | 7.6885 | 8.1673 | 8.1961 |
| (0.3, −0.25, −0.25) | 5.5462 | 5.7882 | 5.9173 | 7.6153 | 8.0697 | 8.2268 |
| (0.5, 0.5, 0.5) | 5.5160 | 5.7935 | 5.9304 | 7.6881 | 8.1668 | 8.1970 |
| (0.3, −0.25, 0) | 5.5458 | 5.7878 | 5.9186 | 7.6161 | 8.0693 | 8.2267 |
| (0.3, −0.25, 0.5) | 5.5446 | 5.7897 | 5.9161 | 7.6167 | 8.0697 | 8.2282 |
| (0.3, −0.25, 0.25) | 5.5441 | 5.7893 | 5.9173 | 7.6174 | 8.0691 | 8.2281 |
| (0.3, 0.25, 0.25) | 5.5449 | 5.8039 | 5.9251 | 7.6183 | 8.0891 | 8.2084 |
| (0.3, 0.25, 0.5) | 5.5437 | 5.8041 | 5.9247 | 7.6183 | 8.0915 | 8.2076 |
| (0.3, 0.25, −0.25) | 5.5442 | 5.8040 | 5.9259 | 7.6189 | 8.0908 | 8.2089 |
| (0.3, 0.25, 0) | 5.5455 | 5.8037 | 5.9262 | 7.6190 | 8.0883 | 8.2096 |
| (0.3, 0.5, −0.25) | 5.5459 | 5.7960 | 5.9213 | 7.6236 | 8.1343 | 8.2013 |
| (0.3, 0.5, 0.5) | 5.5454 | 5.7966 | 5.9201 | 7.6237 | 8.1322 | 8.2021 |
| (0.3, 0.5, 0) | 5.5462 | 5.7959 | 5.9220 | 7.6242 | 8.1333 | 8.2012 |
| (0.3, 0.5, 0.25) | 5.5456 | 5.7965 | 5.9207 | 7.6244 | 8.1311 | 8.2020 |
| (0.4, 0, 0) | 5.5187 | 5.8058 | 5.9204 | 7.6546 | 8.0476 | 8.2322 |
| (0.4, 0, −0.25) | 5.5183 | 5.8058 | 5.9204 | 7.6547 | 8.0488 | 8.2309 |
| (0.4, 0, 0.25) | 5.5180 | 5.8053 | 5.9203 | 7.6551 | 8.0487 | 8.2322 |
| (0.4, 0, 0.5) | 5.5177 | 5.8054 | 5.9203 | 7.6552 | 8.0500 | 8.2308 |
| (0.4, 0.25, −0.25) | 5.5230 | 5.8077 | 5.9188 | 7.6679 | 8.0938 | 8.2208 |
| (0.4, −0.25, 0) | 5.5177 | 5.7939 | 5.9187 | 7.6580 | 8.0876 | 8.2298 |
| (0.4, 0.25, 0) | 5.5241 | 5.8079 | 5.9185 | 7.6675 | 8.0916 | 8.2216 |
| (0.4, −0.25, 0.25) | 5.5176 | 5.7935 | 5.9185 | 7.6596 | 8.0885 | 8.2306 |
| (0.4, 0.25, 0.5) | 5.5233 | 5.8066 | 5.9181 | 7.6671 | 8.0939 | 8.2196 |
| (0.4, 0.25, 0.25) | 5.5243 | 5.8069 | 5.9178 | 7.6666 | 8.0917 | 8.2204 |
| (0.4, −0.25, −0.25) | 5.5178 | 5.7940 | 5.9178 | 7.6571 | 8.0877 | 8.2292 |
| (0.4, −0.25, 0.5) | 5.5177 | 5.7936 | 5.9176 | 7.6586 | 8.0886 | 8.2298 |
| (0.4, 0.5, 0) | 5.5238 | 5.7960 | 5.9169 | 7.6709 | 8.1639 | 8.1954 |
| (0.4, 0.5, −0.25) | 5.5236 | 5.7957 | 5.9162 | 7.6703 | 8.1638 | 8.1965 |
| (0.4, 0.5, 0.25) | 5.5247 | 5.7951 | 5.9161 | 7.6710 | 8.1623 | 8.1962 |
| (0.4, 0.5, 0.5) | 5.5245 | 5.7949 | 5.9155 | 7.6704 | 8.1623 | 8.1974 |

BoltzTraP2 returned 6.0706 eV for the valence band's top and 7.4753 eV for the conduction band's bottom. Their difference is a gap of 1.405 eV, against 1.398 eV in the run that relaxed the cell, which had rVV10 and other settings. A semilocal gap is too narrow, and a hybrid functional widens it by mixing in exact exchange. In separate runs in our DFT code, the dielectric-dependent hybrid of r²SCAN made this state's gap 1.858 eV wider than r²SCAN did, so for transport the two sides were moved that much further apart. That matters only for carriers that heat excites across it, and leaves the masses as they are.

A series can swing between its points, so 36 further k-points beside the edges were calculated and kept out of the fit:

| k | V1 calculated | V1 fitted | C1 calculated | C1 fitted |
| --- | --- | --- | --- | --- |
| (0.003, −0.018, −0.011) | 6.0472 | 6.0472 | 7.4769 | 7.4768 |
| (−0.016, −0.013, 0.028) | 6.0466 | 6.0466 | 7.4772 | 7.4772 |
| (−0.01, 0.048, −0.071) | 6.0474 | 6.0474 | 7.4780 | 7.4780 |
| (−0.041, 0.088, 0.057) | 6.0435 | 6.0436 | 7.4852 | 7.4852 |
| (0.003, −0.018, 0.239) | 6.0470 | 6.0470 | 7.4763 | 7.4764 |
| (−0.016, −0.013, 0.278) | 6.0463 | 6.0463 | 7.4764 | 7.4765 |
| (−0.01, 0.048, 0.179) | 6.0474 | 6.0473 | 7.4774 | 7.4774 |
| (−0.041, 0.088, 0.307) | 6.0433 | 6.0434 | 7.4840 | 7.4841 |
| (0.003, −0.018, 0.489) | 6.0467 | 6.0467 | 7.4755 | 7.4755 |
| (−0.016, −0.013, −0.472) | 6.0461 | 6.0461 | 7.4758 | 7.4758 |
| (−0.01, 0.048, 0.429) | 6.0470 | 6.0470 | 7.4765 | 7.4765 |
| (−0.041, 0.088, −0.443) | 6.0431 | 6.0431 | 7.4842 | 7.4842 |
| (0.003, 0.232, −0.011) | 6.0581 | 6.0581 | 7.4892 | 7.4892 |
| (−0.016, 0.237, 0.028) | 6.0570 | 6.0570 | 7.4924 | 7.4924 |
| (−0.01, 0.298, −0.071) | 6.0619 | 6.0619 | 7.4973 | 7.4971 |
| (−0.041, 0.338, 0.057) | 6.0588 | 6.0586 | 7.5064 | 7.5061 |
| (0.003, 0.232, 0.239) | 6.0582 | 6.0582 | 7.4871 | 7.4872 |
| (−0.016, 0.237, 0.278) | 6.0571 | 6.0571 | 7.4902 | 7.4902 |
| (−0.01, 0.298, 0.179) | 6.0621 | 6.0621 | 7.4955 | 7.4955 |
| (−0.041, 0.338, 0.307) | 6.0590 | 6.0587 | 7.5040 | 7.5037 |
| (0.003, 0.232, 0.489) | 6.0580 | 6.0580 | 7.4864 | 7.4864 |
| (−0.016, 0.237, −0.472) | 6.0569 | 6.0568 | 7.4901 | 7.4900 |
| (−0.01, 0.298, 0.429) | 6.0621 | 6.0620 | 7.4938 | 7.4937 |
| (−0.041, 0.338, −0.443) | 6.0588 | 6.0586 | 7.5040 | 7.5036 |
| (0.003, 0.482, −0.011) | 6.0700 | 6.0700 | 7.5067 | 7.5067 |
| (−0.016, 0.487, 0.028) | 6.0693 | 6.0692 | 7.5073 | 7.5072 |
| (−0.01, −0.452, −0.071) | 6.0695 | 6.0695 | 7.5055 | 7.5055 |
| (−0.041, −0.412, 0.057) | 6.0641 | 6.0641 | 7.5042 | 7.5042 |
| (0.003, 0.482, 0.239) | 6.0702 | 6.0702 | 7.5047 | 7.5047 |
| (−0.016, 0.487, 0.278) | 6.0696 | 6.0695 | 7.5049 | 7.5048 |
| (−0.01, −0.452, 0.179) | 6.0695 | 6.0695 | 7.5049 | 7.5048 |
| (−0.041, −0.412, 0.307) | 6.0643 | 6.0643 | 7.5018 | 7.5019 |
| (0.003, 0.482, 0.489) | 6.0705 | 6.0705 | 7.5026 | 7.5027 |
| (−0.016, 0.487, −0.472) | 6.0697 | 6.0697 | 7.5033 | 7.5033 |
| (−0.01, −0.452, 0.429) | 6.0698 | 6.0698 | 7.5021 | 7.5021 |
| (−0.041, −0.412, −0.443) | 6.0645 | 6.0645 | 7.5002 | 7.5004 |

Over all the bands, weighted by how near each level is to its edge, the root mean square miss is 0.1 meV. The series doesn't overshoot the calculated edges.

### Valleys and band edges

A valley is a minimum of a band's distance from the gap. Minima with a barrier of under 15 meV between them count as one valley, which is placed at a point of symmetry if it holds one, and its depth is that of its lowest point. These lie within 0.3 eV of their edge. Copies are those that symmetry makes, less any that are joined in that way, and more copies or bands hold more carriers at the same energy.

| Carriers | k | Depth (eV) | Copies | Bands |
| --- | --- | --- | --- | --- |
| holes | (0, 0.5, 0.5) | 0.000 | 1 | 1 |
| holes | (0.5, 0, 0.5) | 0.135 | 1 | 1 |
| holes | (0, 0, 0.5) | 0.218 | 1 | 1 |
| electrons | (0, 0, 0.5) | 0.000 | 1 | 1 |

The highest valence band is 0.16 eV wide among the calculated points, and the lowest conduction band 0.21 eV.

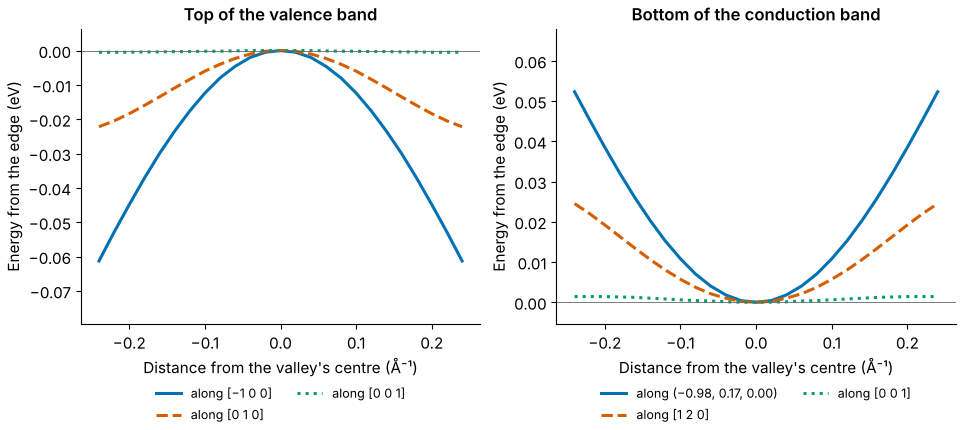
The interpolated bands of Th4Sc2Pd2O13 (S3) near each edge, in r²SCAN, along the three principal axes of that side's conductivity. Thick lines are the band at the edge, and thin ones any of the next three that come into view. The two panels have their own scales.

The band at the holes' edge, in eV from that edge, through k = (0, 0.5, 0.5):

| Distance (Å⁻¹) | Along [−1 0 0] | Along [0 1 0] | Along [0 0 1] |
| --- | --- | --- | --- |
| −0.24 | −0.0613 | −0.0222 | −0.0005 |
| −0.22 | −0.0529 | −0.0205 | −0.0005 |
| −0.20 | −0.0449 | −0.0184 | −0.0005 |
| −0.18 | −0.0372 | −0.0160 | −0.0004 |
| −0.16 | −0.0300 | −0.0135 | −0.0004 |
| −0.14 | −0.0235 | −0.0109 | −0.0003 |
| −0.12 | −0.0176 | −0.0084 | −0.0003 |
| −0.10 | −0.0124 | −0.0060 | −0.0002 |
| −0.08 | −0.0080 | −0.0040 | −0.0002 |
| −0.06 | −0.0046 | −0.0023 | −0.0001 |
| −0.04 | −0.0020 | −0.0010 | 0.0000 |
| −0.02 | −0.0005 | −0.0002 | 0.0000 |
| 0.00 | 0.0000 | 0.0000 | 0.0000 |
| 0.02 | −0.0005 | −0.0002 | 0.0000 |
| 0.04 | −0.0020 | −0.0010 | 0.0000 |
| 0.06 | −0.0046 | −0.0023 | −0.0001 |
| 0.08 | −0.0080 | −0.0040 | −0.0002 |
| 0.10 | −0.0124 | −0.0060 | −0.0002 |
| 0.12 | −0.0176 | −0.0084 | −0.0003 |
| 0.14 | −0.0235 | −0.0109 | −0.0003 |
| 0.16 | −0.0300 | −0.0135 | −0.0004 |
| 0.18 | −0.0372 | −0.0160 | −0.0004 |
| 0.20 | −0.0449 | −0.0184 | −0.0005 |
| 0.22 | −0.0529 | −0.0205 | −0.0005 |
| 0.24 | −0.0613 | −0.0222 | −0.0005 |

Its rise is its mean move away from the gap at ±0.04 Å⁻¹, and a parabola has m/mₑ = 3.81 eV Å² × k² over that rise. These masses are the fitted series' at this one point, and the next section's average over all the warm carriers.

| Along | Rise (meV) | Mass (mₑ) |
| --- | --- | --- |
| [−1 0 0] | 2.00 | 3.0 |
| [0 1 0] | 1.00 | 6.1 |
| [0 0 1] | 0.00 | flat |

The band at the electrons' edge, in eV from that edge, through k = (0, 0, 0.5):

| Distance (Å⁻¹) | Along (−0.98, 0.17, 0.00) | Along [1 2 0] | Along [0 0 1] |
| --- | --- | --- | --- |
| −0.24 | 0.0523 | 0.0245 | 0.0014 |
| −0.22 | 0.0453 | 0.0220 | 0.0014 |
| −0.20 | 0.0385 | 0.0192 | 0.0014 |
| −0.18 | 0.0320 | 0.0163 | 0.0013 |
| −0.16 | 0.0259 | 0.0134 | 0.0012 |
| −0.14 | 0.0203 | 0.0106 | 0.0010 |
| −0.12 | 0.0152 | 0.0080 | 0.0008 |
| −0.10 | 0.0108 | 0.0057 | 0.0006 |
| −0.08 | 0.0070 | 0.0037 | 0.0004 |
| −0.06 | 0.0040 | 0.0021 | 0.0003 |
| −0.04 | 0.0018 | 0.0010 | 0.0001 |
| −0.02 | 0.0004 | 0.0002 | 0.0000 |
| 0.00 | 0.0000 | 0.0000 | 0.0000 |
| 0.02 | 0.0004 | 0.0002 | 0.0000 |
| 0.04 | 0.0018 | 0.0010 | 0.0001 |
| 0.06 | 0.0040 | 0.0021 | 0.0003 |
| 0.08 | 0.0070 | 0.0037 | 0.0004 |
| 0.10 | 0.0108 | 0.0057 | 0.0006 |
| 0.12 | 0.0152 | 0.0080 | 0.0008 |
| 0.14 | 0.0203 | 0.0106 | 0.0010 |
| 0.16 | 0.0259 | 0.0134 | 0.0012 |
| 0.18 | 0.0320 | 0.0163 | 0.0013 |
| 0.20 | 0.0385 | 0.0192 | 0.0014 |
| 0.22 | 0.0453 | 0.0220 | 0.0014 |
| 0.24 | 0.0523 | 0.0245 | 0.0014 |

Its rises and masses are found in the same way.

| Along | Rise (meV) | Mass (mₑ) |
| --- | --- | --- |
| (−0.98, 0.17, 0.00) | 1.80 | 3.4 |
| [1 2 0] | 1.00 | 6.1 |
| [0 0 1] | 0.10 | flat |

### Effective masses

The mass that counts for conduction averages over every valley and band that the carriers occupy. With one time τ between collisions, σ = ne²τ/m, so the calculated σ/τ and n give the tensor 1/m without any knowledge of τ.

For holes at 300 K, BoltzTraP2 returned these densities and conductivities, with σ/τ in 10¹⁶ S/(m s):

| Fermi level into the band (eV) | Holes per cm³ | xx | xy | xz | yy | yz | zz |
| --- | --- | --- | --- | --- | --- | --- | --- |
| −0.270 | 1.19×10¹⁶ | 0.0081 | 0.0003 | 0.0000 | 0.0012 | 0.0000 | 0.0000 |
| −0.250 | 2.58×10¹⁶ | 0.0176 | 0.0005 | 0.0000 | 0.0026 | 0.0000 | 0.0000 |
| −0.230 | 5.60×10¹⁶ | 0.0382 | 0.0012 | −0.0001 | 0.0057 | 0.0000 | 0.0000 |
| −0.210 | 1.21×10¹⁷ | 0.0829 | 0.0026 | −0.0001 | 0.0123 | 0.0000 | 0.0000 |
| −0.190 | 2.63×10¹⁷ | 0.1796 | 0.0056 | −0.0003 | 0.0267 | −0.0001 | 0.0000 |
| −0.170 | 5.70×10¹⁷ | 0.3891 | 0.0121 | −0.0007 | 0.0579 | −0.0001 | 0.0000 |
| −0.150 | 1.23×10¹⁸ | 0.8425 | 0.0261 | −0.0014 | 0.1253 | −0.0002 | 0.0001 |
| −0.130 | 2.67×10¹⁸ | 1.8226 | 0.0564 | −0.0031 | 0.2706 | −0.0005 | 0.0002 |
| −0.110 | 5.77×10¹⁸ | 3.9334 | 0.1214 | −0.0067 | 0.5823 | −0.0012 | 0.0005 |
| −0.090 | 1.24×10¹⁹ | 8.4460 | 0.2592 | −0.0145 | 1.2425 | −0.0025 | 0.0010 |
| −0.070 | 2.64×10¹⁹ | 17.9441 | 0.5439 | −0.0308 | 2.6043 | −0.0052 | 0.0021 |
| −0.050 | 5.53×10¹⁹ | 37.3045 | 1.1018 | −0.0639 | 5.2644 | −0.0105 | 0.0044 |

Between those rows, the 1.0×10¹⁷ holes per cm³ of a net doping of 10¹⁷ have this σ/τ, in the same unit:

```
    0.068238     0.002117    -0.000117
    0.002117     0.010157    -0.000020
   -0.000117    -0.000020     0.000008
```

Dividing by ne²/mₑ = 0.2818, also in that unit, gives 1/m in 1/mₑ:

```
    0.24216     0.00751    -0.00042
    0.00751     0.03604    -0.00007
   -0.00042    -0.00007     0.00003
```

Its principal masses are 4.1 along [1 0 0], 28 along [0 1 0] and over 30 along [0 0 1]. The conductivity mass of grains side by side is their harmonic mean, 10.8 mₑ. The Fermi level lies 0.215 eV from the edge, inside the gap, where one parabolic band of free electrons would hold 6.13×10¹⁵ per cm³. The density-of-states mass is therefore (1.00×10¹⁷/6.13×10¹⁵)^(2/3) = 6.43 mₑ.

With four different tenths of the k-points left out of the fit, though never the two at the edges, the conductivity mass is 10.79, 10.82, 10.79 and 10.78. Its largest change, 0.036 mₑ, is taken as the error from the sampling.

For electrons at 300 K, BoltzTraP2 returned these densities and conductivities, with σ/τ in 10¹⁶ S/(m s):

| Fermi level into the band (eV) | Electrons per cm³ | xx | xy | xz | yy | yz | zz |
| --- | --- | --- | --- | --- | --- | --- | --- |
| −0.270 | 1.29×10¹⁶ | 0.0068 | −0.0008 | 0.0000 | 0.0022 | 0.0000 | 0.0000 |
| −0.250 | 2.80×10¹⁶ | 0.0148 | −0.0018 | 0.0000 | 0.0048 | 0.0000 | 0.0001 |
| −0.230 | 6.08×10¹⁶ | 0.0320 | −0.0039 | −0.0001 | 0.0104 | 0.0000 | 0.0001 |
| −0.210 | 1.32×10¹⁷ | 0.0694 | −0.0085 | −0.0002 | 0.0226 | 0.0000 | 0.0003 |
| −0.190 | 2.86×10¹⁷ | 0.1505 | −0.0185 | −0.0004 | 0.0490 | −0.0001 | 0.0006 |
| −0.170 | 6.19×10¹⁷ | 0.3260 | −0.0401 | −0.0008 | 0.1061 | −0.0002 | 0.0014 |
| −0.150 | 1.34×10¹⁸ | 0.7060 | −0.0867 | −0.0017 | 0.2297 | −0.0005 | 0.0030 |
| −0.130 | 2.90×10¹⁸ | 1.5274 | −0.1872 | −0.0036 | 0.4964 | −0.0010 | 0.0064 |
| −0.110 | 6.26×10¹⁸ | 3.2968 | −0.4027 | −0.0078 | 1.0688 | −0.0022 | 0.0137 |
| −0.090 | 1.35×10¹⁹ | 7.0817 | −0.8581 | −0.0168 | 2.2835 | −0.0047 | 0.0294 |
| −0.070 | 2.87×10¹⁹ | 15.0569 | −1.7939 | −0.0356 | 4.7994 | −0.0101 | 0.0618 |
| −0.050 | 6.01×10¹⁹ | 31.3523 | −3.6054 | −0.0736 | 9.7552 | −0.0212 | 0.1257 |

Between those rows, the 1.0×10¹⁷ electrons per cm³ of a net doping of 10¹⁷ have this σ/τ, in the same unit:

```
    0.052692    -0.006479    -0.000125
   -0.006479     0.017162    -0.000035
   -0.000125    -0.000035     0.000221
```

Dividing by ne²/mₑ = 0.2818, also in that unit, gives 1/m in 1/mₑ:

```
    0.18699    -0.02299    -0.00044
   -0.02299     0.06090    -0.00012
   -0.00044    -0.00012     0.00078
```

Its principal masses are 5.2 along (0.98, −0.17, 0.00), 18 along [1 2 0] and over 30 along [0 0 1]. The conductivity mass of grains side by side is their harmonic mean, 12.1 mₑ. The Fermi level lies 0.217 eV from the edge, inside the gap, where one parabolic band of free electrons would hold 5.65×10¹⁵ per cm³. The density-of-states mass is therefore (1.00×10¹⁷/5.65×10¹⁵)^(2/3) = 6.79 mₑ.

With four different tenths of the k-points left out of the fit, though never the two at the edges, the conductivity mass is 12.09, 12.08, 12.10 and 12.09. Its largest change, 0.037 mₑ, is taken as the error from the sampling. BoltzTraP2's four fits and sums, for both carriers, took 10 s on 4 CPUs (AMD EPYC).

Hotter carriers reach further from the edge, where a band is no longer a parabola and other valleys begin:

| Carriers | T (K) | Lightest | Middle | Heaviest | Conductivity mass | Density-of-states mass |
| --- | --- | --- | --- | --- | --- | --- |
| holes | 300 | 4.12 | 28.0 | over 30 | 10.8 | 6.43 |
| holes | 600 | 6.34 | over 30 | over 30 | 17.4 | 5.16 |
| holes | 900 | 9.73 | over 30 | over 30 | 27.0 | 4.64 |
| electrons | 300 | 5.23 | 17.6 | over 30 | 12.1 | 6.79 |
| electrons | 600 | 7.05 | over 30 | over 30 | 17.7 | 5.19 |
| electrons | 900 | 9.27 | over 30 | over 30 | 23.9 | 4.33 |

### The undoped crystal

A band holds carriers as N = 2(m kT/2πħ²)^(3/2) levels at its edge would, with m the density-of-states mass above. Heat then excites nᵢ = √(N_c N_v) exp(−E_g/2kT) of each kind. The gap is 1.405 + 1.858 = 3.263 eV, with the correction from the dielectric-dependent hybrid of r²SCAN, and is kept at its value for atoms at rest. Hybrids differ in how much exact exchange they mix in, and so in the gap. In the calculation of this polymorph's optics, HSE06 widens it by 2.862 − 1.399 = 1.463 eV. That would multiply nᵢ at 300 K by exp((1.858 − 1.463) eV/2kT), which is about 2100, and shows how uncertain nᵢ is.

| T (K) | N_c (per cm³) | N_v (per cm³) | E_g/2kT | nᵢ (per cm³) | Fermi level above the valence top (eV) |
| --- | --- | --- | --- | --- | --- |
| 300 | 4.44×10²⁰ | 4.09×10²⁰ | 63.10 | 1.68×10⁻⁷ | 1.630 |
| 600 | 8.39×10²⁰ | 8.33×10²⁰ | 31.55 | 1.66×10⁷ | 1.631 |
| 900 | 1.17×10²¹ | 1.30×10²¹ | 21.03 | 9.06×10¹¹ | 1.635 |

### Limits

A mass's error bar is its largest change when a tenth of the k-points is left out of the fit. That covers the sampling alone, and not the functional or the model. Spin–orbit coupling is left out of S3, though heavy elements make up much of a band edge in the run that relaxed the cell, so that side's mass is uncertain. No Boltzmann mobility is given for holes. The holes' conductivity mass is over 3 electron masses, so they would go only about an atomic spacing between collisions, and band transport doesn't describe them. No Boltzmann mobility is given for electrons. The electrons' conductivity mass is over 3 electron masses, so they would go only about an atomic spacing between collisions, and band transport doesn't describe them. Whether the crystal can be doped is a question for its defects.

## Thermoelectric transport in Th4Sc2Pd2O13 (S3)

The bands are VASP's, in r²SCAN, with a Hubbard U where the polymorph has one.

The values are those of state S3, which stands for the polymorph. The bands, and any rates of scattering, are those of the calculation of the carriers.

### From the bands alone

The Seebeck coefficient S is the mean entropy that a carrier takes with it, over its charge. It depends on how the time between collisions changes with energy, and not on its size, so with few carriers, all of one kind, the bands nearly settle it. Rigid bands are filled to each doping. Two simple models show how much it hangs on the scattering: one time for all carriers, and a rate in proportion to the density of states, as sound waves give. σ/τ is the conductivity for each second of that one time. A mean S is tr(σS)/tr σ, in which each direction counts by its conductivity, so off-diagonal terms can put it outside the three entries shown. The second model's rate can turn the sign of S, which is that model's doing and no prediction. Where heat excites about as many carriers as the doping gives, electrons and holes cancel in S, which then hangs on the gap and on the ratio of their times.

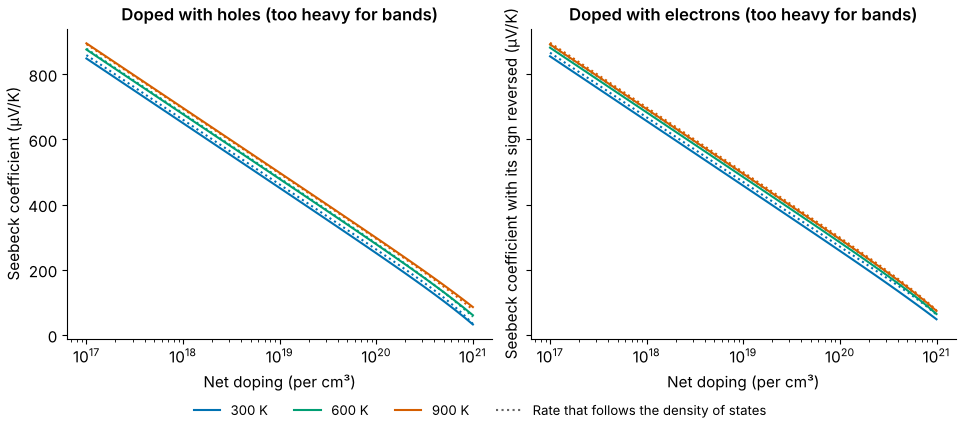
The Seebeck coefficient of Th4Sc2Pd2O13 (S3) from its bands alone, for grains side by side. Solid lines give every carrier the same time between collisions, and dotted ones a rate of scattering in proportion to the density of states. Where the carriers are too heavy for bands, the values are only formal.

With holes, which are too heavy for band transport, so that these are formal values, BoltzTraP2's sums give the following, with S in μV/K:

| T (K) | Net doping per cm³ | Fermi level into the band (eV) | S xx | S yy | S zz | Mean S | Mean S in the second model | σ/τ (S/(m s)) |
| --- | --- | --- | --- | --- | --- | --- | --- | --- |
| 300 | 10¹⁷ | −0.215 | +857 | +793 | +918 | +848 | +859 | 2.61×10¹⁴ |
| 300 | 3×10¹⁷ | −0.187 | +762 | +698 | +824 | +754 | +764 | 7.84×10¹⁴ |
| 300 | 10¹⁸ | −0.155 | +658 | +594 | +720 | +650 | +660 | 2.61×10¹⁵ |
| 300 | 3×10¹⁸ | −0.127 | +564 | +500 | +626 | +555 | +565 | 7.83×10¹⁵ |
| 300 | 10¹⁹ | −0.096 | +460 | +396 | +522 | +451 | +462 | 2.60×10¹⁶ |
| 300 | 3×10¹⁹ | −0.067 | +365 | +300 | +430 | +356 | +367 | 7.76×10¹⁶ |
| 300 | 10²⁰ | −0.033 | +259 | +193 | +333 | +251 | +262 | 2.53×10¹⁷ |
| 300 | 3×10²⁰ | +0.002 | +159 | +89 | +254 | +152 | +164 | 7.04×10¹⁷ |
| 300 | 10²¹ | +0.063 | +36 | −35 | +165 | +32 | +34 | 1.67×10¹⁸ |
| 600 | 10¹⁷ | −0.467 | +880 | +835 | +975 | +876 | +878 | 1.62×10¹⁴ |
| 600 | 3×10¹⁷ | −0.410 | +785 | +741 | +881 | +781 | +783 | 4.87×10¹⁴ |
| 600 | 10¹⁸ | −0.348 | +681 | +637 | +777 | +677 | +680 | 1.62×10¹⁵ |
| 600 | 3×10¹⁸ | −0.291 | +586 | +542 | +682 | +582 | +585 | 4.87×10¹⁵ |
| 600 | 10¹⁹ | −0.228 | +482 | +438 | +578 | +479 | +481 | 1.62×10¹⁶ |
| 600 | 3×10¹⁹ | −0.171 | +387 | +343 | +484 | +383 | +386 | 4.82×10¹⁶ |
| 600 | 10²⁰ | −0.106 | +282 | +238 | +379 | +278 | +280 | 1.56×10¹⁷ |
| 600 | 3×10²⁰ | −0.043 | +183 | +139 | +282 | +179 | +180 | 4.34×10¹⁷ |
| 600 | 10²¹ | +0.042 | +63 | +26 | +164 | +61 | +56 | 1.05×10¹⁸ |
| 900 | 10¹⁷ | −0.735 | +896 | +876 | +985 | +895 | +892 | 1.04×10¹⁴ |
| 900 | 3×10¹⁷ | −0.650 | +802 | +781 | +891 | +800 | +798 | 3.13×10¹⁴ |
| 900 | 10¹⁸ | −0.556 | +698 | +678 | +787 | +696 | +694 | 1.04×10¹⁵ |
| 900 | 3×10¹⁸ | −0.471 | +603 | +583 | +692 | +602 | +599 | 3.13×10¹⁵ |
| 900 | 10¹⁹ | −0.377 | +499 | +479 | +588 | +498 | +495 | 1.04×10¹⁶ |
| 900 | 3×10¹⁹ | −0.292 | +404 | +385 | +493 | +403 | +400 | 3.10×10¹⁶ |
| 900 | 10²⁰ | −0.196 | +299 | +281 | +389 | +298 | +295 | 1.01×10¹⁷ |
| 900 | 3×10²⁰ | −0.105 | +201 | +186 | +292 | +200 | +196 | 2.81×10¹⁷ |
| 900 | 10²¹ | +0.008 | +85 | +87 | +180 | +86 | +78 | 7.06×10¹⁷ |

With four different tenths of the k-points left out of the fit, the mean S at 300 K and 10¹⁹ holes per cm³ is +451.1, +451.4, +451.2 and +451.2.

With electrons, which are too heavy for band transport, so that these are formal values, BoltzTraP2's sums give the following, with S in μV/K:

| T (K) | Net doping per cm³ | Fermi level into the band (eV) | S xx | S yy | S zz | Mean S | Mean S in the second model | σ/τ (S/(m s)) |
| --- | --- | --- | --- | --- | --- | --- | --- | --- |
| 300 | 10¹⁷ | −0.217 | −875 | −808 | −809 | −855 | −866 | 2.34×10¹⁴ |
| 300 | 3×10¹⁷ | −0.189 | −780 | −714 | −714 | −760 | −771 | 7.01×10¹⁴ |
| 300 | 10¹⁸ | −0.158 | −676 | −610 | −610 | −656 | −668 | 2.34×10¹⁵ |
| 300 | 3×10¹⁸ | −0.129 | −582 | −515 | −515 | −562 | −573 | 7.00×10¹⁵ |
| 300 | 10¹⁹ | −0.098 | −478 | −411 | −411 | −458 | −469 | 2.33×10¹⁶ |
| 300 | 3×10¹⁹ | −0.069 | −383 | −315 | −316 | −363 | −375 | 6.93×10¹⁶ |
| 300 | 10²⁰ | −0.036 | −277 | −208 | −209 | −258 | −271 | 2.25×10¹⁷ |
| 300 | 3×10²⁰ | −0.001 | −179 | −104 | −104 | −161 | −176 | 6.29×10¹⁷ |
| 300 | 10²¹ | +0.058 | −59 | +34 | +39 | −48 | −63 | 1.57×10¹⁸ |
| 600 | 10¹⁷ | −0.467 | −892 | −838 | −836 | −881 | −890 | 1.60×10¹⁴ |
| 600 | 3×10¹⁷ | −0.410 | −797 | −743 | −741 | −787 | −796 | 4.79×10¹⁴ |
| 600 | 10¹⁸ | −0.348 | −694 | −639 | −638 | −683 | −692 | 1.60×10¹⁵ |
| 600 | 3×10¹⁸ | −0.291 | −599 | −544 | −543 | −588 | −597 | 4.78×10¹⁵ |
| 600 | 10¹⁹ | −0.229 | −495 | −440 | −439 | −484 | −493 | 1.59×10¹⁶ |
| 600 | 3×10¹⁹ | −0.171 | −400 | −345 | −343 | −389 | −398 | 4.75×10¹⁶ |
| 600 | 10²⁰ | −0.107 | −294 | −239 | −237 | −284 | −293 | 1.55×10¹⁷ |
| 600 | 3×10²⁰ | −0.043 | −195 | −138 | −136 | −185 | −194 | 4.36×10¹⁷ |
| 600 | 10²¹ | +0.047 | −71 | −15 | −9 | −64 | −70 | 1.12×10¹⁸ |
| 900 | 10¹⁷ | −0.727 | −896 | −866 | −854 | −891 | −896 | 1.18×10¹⁴ |
| 900 | 3×10¹⁷ | −0.642 | −802 | −771 | −760 | −797 | −802 | 3.53×10¹⁴ |
| 900 | 10¹⁸ | −0.548 | −698 | −668 | −656 | −693 | −698 | 1.18×10¹⁵ |
| 900 | 3×10¹⁸ | −0.463 | −603 | −573 | −561 | −598 | −603 | 3.53×10¹⁵ |
| 900 | 10¹⁹ | −0.369 | −499 | −469 | −457 | −494 | −499 | 1.17×10¹⁶ |
| 900 | 3×10¹⁹ | −0.283 | −404 | −374 | −362 | −399 | −404 | 3.50×10¹⁶ |
| 900 | 10²⁰ | −0.187 | −299 | −269 | −257 | −294 | −299 | 1.14×10¹⁷ |
| 900 | 3×10²⁰ | −0.094 | −199 | −172 | −157 | −195 | −199 | 3.22×10¹⁷ |
| 900 | 10²¹ | +0.029 | −75 | −68 | −35 | −74 | −76 | 8.30×10¹⁷ |

With four different tenths of the k-points left out of the fit, the mean S at 300 K and 10¹⁹ electrons per cm³ is −457.9, −457.9, −457.9 and −457.9.

### Limits

The error bar on a Seebeck coefficient from the bands alone is its largest change when a tenth of the k-points is left out of the fit. That covers the sampling alone, and not the functional or the model. Spin–orbit coupling is left out of S3, though heavy elements make up much of a band edge in the run that relaxed the cell, so that side's mass is uncertain. No power factor is given for holes. The holes' conductivity mass is over 3 electron masses, so they would go only about an atomic spacing between collisions, and band transport doesn't describe them. No power factor is given for electrons. The electrons' conductivity mass is over 3 electron masses, so they would go only about an atomic spacing between collisions, and band transport doesn't describe them. The holes are so heavy that they may hop, and the Seebeck coefficient of a band then doesn't apply. The electrons are so heavy that they may hop, and the Seebeck coefficient of a band then doesn't apply. The bands are taken as rigid, and as they are at 0 K. Whether the crystal can be doped so far, or survives these temperatures, isn't decided here.
